# Simulated properties of Cs8Sr2Mn2HgPb3Br24, polymorph S754

The nominal charges in Cs8Sr2Mn2HgPb3Br24 are Cs +1, Sr +2, Mn +2, Hg +2, Pb +2 and Br -1. A structure search gave the polymorphs and their orderings their names. “The learned potential” is the interatomic potential of that search. Our DFT code, like VASP, is a plane-wave DFT code. r²SCAN+EpsX is a hybrid whose share of exact exchange is set by the crystal's calculated ε∞. These logs supplement a report on the compound, whose other calculations supply the inputs that aren't derived here.

S754, an ordered state, as relaxed in r²SCAN+rVV10 with no U, in fractional coordinates:
Cm; a 22.721, b 11.654, c 12.619, α 90.0, β 117.0, γ 90.0
Cs 4b 0.786 0.769 0.723
Cs 4b 0.649 0.764 0.188
Cs 4b 0.526 0.774 0.721
Cs 4b 0.900 0.262 0.185
Sr 2a 0.833 0.500 0.457
Sr 2a 0.712 0.500 0.938
Mn 2a 0.712 0.000 0.952
Mn 2a 0.967 0.500 0.956
Hg 2a 0.962 0.000 0.956
Pb 2a 0.849 0.000 0.454
Pb 2a 0.591 0.000 0.454
Pb 2a 0.588 0.500 0.451
Br 2a 0.723 0.000 0.462
Br 2a 0.649 0.000 0.718
Br 4b 0.968 0.732 0.957
Br 2a 0.595 0.000 0.959
Br 2a 0.533 0.000 0.190
Br 4b 0.842 0.751 0.472
Br 2a 0.965 0.500 0.464
Br 2a 0.907 0.500 0.723
Br 4b 0.711 0.761 0.949
Br 2a 0.853 0.500 0.964
Br 2a 0.791 0.500 0.198
Br 4b 0.582 0.750 0.437
Br 2a 0.689 0.500 0.366
Br 2a 0.695 0.500 0.687
Br 2a 0.589 0.500 0.963
Br 2a 0.999 0.000 0.180
Br 2a 0.997 0.000 0.559
Br 2a 0.899 0.000 0.728
Br 2a 0.825 0.000 0.948
Br 2a 0.781 0.000 0.191
Cs has 10 or 11 Br at 3.66–4.38 Å (uncounted ones from 4.40); Sr has 6 Br at 2.93–3.05 Å; Mn has 6 Br at 2.60–2.90 Å; Hg has 4 Br at 2.56–3.05 Å (uncounted ones from 3.13); Pb has 6 Br at 2.87–3.11 Å.
By those neighbours, the Cs polyhedra share corners, edges and faces with one another and form a three-dimensional network; the Sr polyhedra share corners with one another and form isolated groups; the Mn polyhedra share corners with one another and form isolated groups; no two Hg share an anion; the Pb polyhedra share corners with one another and form sheets. All the bonds between cations and anions together form a three-dimensional network.

A calculation below may use another cell or other axes, or relax the structure again.

## Magnetism of Cs8Sr2Mn2HgPb3Br24, polymorph S754

These runs look for the magnetic ground state. They fix a Hubbard U, try several fillings of the open shells, and go on to compare spin orders where there are any to compare.

Starting structure, polymorph S754, as r²SCAN+rVV10 relaxed it
atoms  volume (Å³ an atom)
40     37.230

Our DFT code, linear response in r²SCAN+U, polymorph S754, in a first state, with U in = Mn 4.0 eV, cell repeated 1×1×1
Crystal: 40 atoms, lattice volume = 1489.214 Å³
Mn (atom 0 and its equivalents): n₀ = 5.1906, χ₀ = -0.0540 eV⁻¹, χ = -0.0468 eV⁻¹, U = 2.885 eV
Mn (atom 1 and its equivalents): n₀ = 5.1955, χ₀ = -0.0541 eV⁻¹, χ = -0.0469 eV⁻¹, U = 2.823 eV

Our DFT code, linear response in r²SCAN+U, polymorph S754, in the lowest state of the search below, with U in = Mn 2.85 eV, cell repeated 1×1×1
Crystal: 40 atoms, lattice volume = 1489.214 Å³
Mn (atom 0 and its equivalents): n₀ = 5.2145, χ₀ = -0.0645 eV⁻¹, χ = -0.0539 eV⁻¹, U = 3.058 eV
Mn (atom 1 and its equivalents): n₀ = 5.2199, χ₀ = -0.0643 eV⁻¹, χ = -0.0539 eV⁻¹, U = 2.991 eV

U by element, polymorph S754. The U used comes from the state before the last search, as the mean over that element's sites, and the last column is how far it moves when recalculated in that search's lowest state
element  U used (eV)  from             change (eV)
Mn       2.85         linear response  0.17

Occupation-matrix control in r²SCAN+U, polymorph S754, Mn with 5 electrons: 5 of 5 starts converged (the shell has 1 high-spin filling), and the lowest 5 are listed
start                        above lowest (eV an ion)  gap (eV)  moments (μB)
↑ z2 xz yz x2-y2 xy, ↓ none  0.0000                    2.00      Mn +4.55,+4.56
↑ z2 xz yz xy, ↓ xz          2.5793                    0.86      Mn +2.85,+2.89
↑ z2 xz yz xy, ↓ xy          2.5860                    0.82      Mn +2.89,+2.87
↑ xz yz xy, ↓ xz yz          3.9287                    1.78      Mn +0.95,+0.96
↑ xz yz xy, ↓ xz xy          3.9497                    1.90      Mn +0.96,+0.96

Our DFT code, U-ramping in r²SCAN+U, polymorph S754 (some columns)
ramp step   1: up U = 0.0000 eV  F+E_penalty+E_count = -177090.95339224 eV  (n_scf = 20, accepted)
ramp step   2: up U = 0.2500 eV  F+E_penalty+E_count = -177090.87560493 eV  (n_scf = 9, accepted)
ramp step   3: up U = 0.5000 eV  F+E_penalty+E_count = -177090.79978988 eV  (n_scf = 9, accepted)
ramp step   4: up U = 1.0000 eV  F+E_penalty+E_count = -177090.65383515 eV  (n_scf = 11, accepted)
ramp step   5: up U = 1.5000 eV  F+E_penalty+E_count = -177090.51507670 eV  (n_scf = 11, accepted)
ramp step   6: up U = 2.2500 eV  F+E_penalty+E_count = -177090.31954589 eV  (n_scf = 11, accepted)
ramp step   7: up U = 2.8500 eV  F+E_penalty+E_count = -177090.17327716 eV  (n_scf = 10, accepted)

The routes to the ground state at that U, polymorph S754. Each is named for its start, which the run is free to leave. The fillings tried have the nominal charge's count of electrons, or one within an electron of it. Where none of them beat the state that the search began with, an element's lowest filling is that state's
route                          E (eV)         gap (eV)  moments (μB)
lowest of all                  -177090.17328  2.003     Mn +4.55,+4.56
each element's lowest filling  -177090.17327  2.003     Mn +4.55,+4.56
Our code's search              -177090.17328  2.003     Mn +4.55,+4.56
U-ramping                      -177090.17328  2.003     Mn +4.55,+4.56

The state that goes on, after relaxation of the cell and atoms in r²SCAN+U+D4, polymorph S754
state      atoms  volume (Å³ an atom)  space group  E (eV)         gap (eV)  moments (μB)
filling 1  40     37.649               P1           -177093.26152  1.976     Mn +4.59,+4.60

The primitive cell to which the supercells and wavevectors below refer, and its spins, polymorph S754
a =  -0.0168  11.3836  -0.0124  (Å; length 11.384)
b =  -5.8205  -0.0038  11.4284  (Å; length 12.825)
c =  11.6017  -5.7082  -0.0279  (Å; length 12.930)
element  fractional position   moment (μB)
Mn       0.2908 0.0478 0.5707  +4.59
Mn       0.5303 0.0391 0.0581  +4.60

Collinear spin orders in r²SCAN+U, polymorph S754: the lowest 14 of 14, each against parallel spins in its own supercell (rows of the matrix on the primitive cell)
supercell    spins  above parallel (meV a primitive cell)  gap (eV)
100/010/001  ud     -4.490                                 2.02
101/010/002  uudd   -4.222                                 2.14
200/010/001  uddu   -4.094                                 2.10
100/010/002  uudd   -4.067                                 2.10
100/020/001  uddu   -3.911                                 2.05
100/011/002  uudd   -3.759                                 2.06
101/011/002  uudd   -3.674                                 2.05
110/020/001  uddu   -3.578                                 2.05
100/011/002  uddu   -1.396                                 2.10
110/020/001  uudd   -0.992                                 2.06
101/011/002  uddu   -0.900                                 2.06
100/010/002  uddu   -0.632                                 2.06
200/010/001  uudd   -0.255                                 2.05
101/010/002  uddu   -0.099                                 2.09

The order that is called the lowest from here on, polymorph S754
ud in 100/010/001

Heisenberg fit, E = −Σ J s·s′ over pairs of unit spins within 11.87 Å, polymorph S754: 14 orders, rms energy 3.062 meV, rms miss of an order that is left out 0.185 meV
pair   distance (Å)  pairs a cell  J (meV)  error (meV)
Mn–Mn  5.70–5.70     1             -1.707   0.044
Mn–Mn  8.17–8.17     1             -0.119   0.044
Mn–Mn  8.21–8.21     1             -0.177   0.044
Mn–Mn  11.31–11.31   1             -0.304   0.048
Mn–Mn  11.38–11.38   2             0.020    0.022

Our DFT code, HSE06, polymorph S754, the lowest order, run in supercell 101/010/002
Crystal: 80 atoms, lattice volume = 3011.941 Å³
Magnetization: 0.0000 μB (352.0000 up, 352.0000 down)
Absolute magnetization: 20.1192 μB (∫|ρ↑−ρ↓|, with the PAW one-centre terms)
E sigma→0 (E₀):  -353490.865126 eV

Our DFT code, HSE06, polymorph S754, a rival (uudd in 101/010/002), run in supercell 101/010/002
Crystal: 80 atoms, lattice volume = 3011.941 Å³
Magnetization: 0.0000 μB (352.0000 up, 352.0000 down)
Absolute magnetization: 20.1339 μB (∫|ρ↑−ρ↓|, with the PAW one-centre terms)
E sigma→0 (E₀):  -353490.864562 eV

That rival above the lowest order, polymorph S754. It is the closest among the orders that fit one supercell with the lowest, kept their moments before the hybrid and differ from it in the fitted pairs' alignments. The hybrid's difference is rounded to a hundredth of a meV
functional  meV a primitive cell
r²SCAN+U    0.267
HSE06       0.280

Classical Monte Carlo on the fitted couplings, without anisotropy, polymorph S754. The order parameter m is the root of the spins' share in their strongest wavevector, and the other columns are the largest cell's. χ is from the net moment's mean square with nothing subtracted, so in a cell with a net moment it grows with the cell
T (K)  m, 432 spins  m, 1600 spins  m, 4704 spins  C (k_B a spin)  χ (μB/T a spin)  net moment / saturation  wavevector
0.992  0.890         0.883          0.879          1.23            0.199            0.003                    0 0 0
1.32   0.846         0.838          0.834          1.19            0.186            0.003                    0 0 0
1.75   0.789         0.775          0.765          1.15            0.224            0.004                    0 0 0
2.16   0.718         0.699          0.690          1.20            0.189            0.004                    0 0 0
2.87   0.553         0.508          0.481          1.89            0.196            0.005                    0 0 0
3.8    0.237         0.151          0.101          1.02            0.195            0.005                    0.071 0 0.929
5      0.189         0.114          0.072          0.74            0.236            0.007                    0.071 0 0.929
6.24   0.179         0.101          0.064          0.53            0.209            0.007                    0.071 0.917 0

Peaks in that Monte Carlo, polymorph S754
spins  peak of m's variance (K)  maximum of smoothed C (K)  its height (k_B a spin)
432    3.15                      2.87                       1.61
1600   3.22                      3.08                       1.54
4704   3.08                      2.87                       1.68
peak of m's variance for 8 sets of couplings drawn from the fit's errors, each cooled through half as many temperatures, 432 spins (K): 2.89, 3.25, 3.12, 2.91, 3.1, 1.38, 3.21, 2.91
their standard deviation (K): 0.61
m at the lowest temperature (0.181 K), from the smallest cell to the largest: 0.981, 0.980, 0.979
the largest cell's strongest wavevector at the 42 temperatures below the peak: 0 0 0 at 42
its highest m there: 0.979

The lowest order after its own relaxation in r²SCAN+U+D4, polymorph S754
state         atoms  volume (Å³ an atom)  space group  E (eV)         gap (eV)  moments (μB)
lowest order  40     37.649               P1           -177093.26599  2.019     Mn +4.59,-4.59



Our DFT code, the lowest of the runs with spin–orbit coupling, polymorph S754. Fully relativistic potentials give this energy a zero of its own
Magnetization: |M| = 0.0004 μB,  M = (-0.0004, +0.0001, +0.0002) μB
E sigma→0 (E₀):  -176768.579615 eV
--- Hubbard shell moments (per corrected site; Tr N in electrons; μ in μ_B) ---
  shell 0 (Mn): Tr N=5.2094  μ_S=(+4.7470, -0.0290, -0.3499)  μ_L=(+0.0074, -0.0001, -0.0006)  μ=(+4.7544, -0.0291, -0.3504)
  shell 1 (Mn): Tr N=5.2060  μ_S=(-4.7506, +0.0291, +0.3501)  μ_L=(-0.0085, +0.0001, +0.0005)  μ=(-4.7591, +0.0291, +0.3506)

Our DFT code, high-frequency dielectric tensor by linear response in HSE06, polymorph S754, and the hybrid's share of exact exchange
  3.394    0.002    0.013
  0.002    3.348   -0.003
  0.013   -0.003    3.356
3 / trace = 3 / 10.098 = 0.297
Our DFT code warned that the k-mesh looks too coarse for this response.

On the structure relaxed in r2SCAN+EpsX+D4, polymorph S754 (40 atoms, P1, 37.104 Å³ an atom). The gaps are between the points of a coarse k-mesh, and so are upper limits
method and order                E (eV)         gap (eV)  net moment (μB)  moments (μB)
r2SCAN+EpsX+D4, lowest order    -177068.85086  4.106     0.0              Mn +4.60,-4.60
r2SCAN+EpsX+D4, parallel spins  -177068.84993  4.05      10.0             Mn +4.61,+4.61
HSE06+D4, lowest order          -176753.13964  2.838     0.0              Mn +4.54,-4.55

The lowest order's own cell after that relaxation, and its moments over 0.3 μB, polymorph S754
a =  -0.0214  11.3397  -0.0100  (Å; length 11.340)
b =  -5.7964   0.0010  11.3712  (Å; length 12.763)
c =  11.5419  -5.6909  -0.0363  (Å; length 12.869)
element  fractional position   moment (μB)
Mn       0.2907 0.0472 0.5704  +4.60
Mn       0.5301 0.0389 0.0569  -4.61

### Limits

An order is the lowest only among the collinear ones that were tried, and on the one state of the open shells that they started from. Any temperature is for classical spins with fitted couplings. For an open f shell that isn't half filled, those leave out the shell's large anisotropy, and the temperature is no prediction.

## Thermal expansion and heat capacity of polymorph S754

The phonons here are calculated in the learned interatomic potential that was used for the structure search.

A harmonic crystal doesn't expand. A real one does because its frequencies change with strain, so that straining it can lower the phonons' free energy at the cost of some elastic energy. Two routes are taken. The first expands to first order about the static structure, which gives every direction. The second finds the least of the free energy over several volumes, which also gives the bulk modulus against temperature, but it keeps the static shape of the cell at each volume. Neither includes the change of frequency that the phonons' own amplitudes bring.

### Polymorph S754

The structure (Cm, 40 atoms) was taken from DFT and relaxed again in the learned potential, since phonons need a structure at rest in the forces that are used. Its volume went from 37.230 to 36.330 Å³ per atom, a change of −2.4%, and the furthest that an atom moved within the cell was 1.490 Å. The conventional cell is then a = 22.902, b = 11.223 and c = 12.680 Å, with α = 90.4°, β = 116.9° and γ = 90.1°. A shaken copy fell 8.0 meV per atom lower than the unshaken one had relaxed to, ending in P1, and that copy is the one used.

The force constants come from moving each of the 40 atoms of the primitive cell by ±0.02 Å along three axes, in a supercell of 200 atoms whose shortest repeat is 20.4 Å. On a mesh of 8×6×8 wave vectors, which avoids Γ, the frequencies reach 6.42 THz and average 2.33 THz. As interpolated, the lowest is imaginary, at 0.23i THz, and the 0.13% of the modes that are imaginary or under 0.1 THz are left out of every sum.

The softest interpolated modes were calculated again in supercells that hold their wave vectors, which are given in the conventional cell's reciprocal axes.

| q | Atoms in the supercell | Lowest mode as interpolated (THz) | Calculated directly (THz) |
| --- | --- | --- | --- |
| (1, −1/13, 3/13) | 520 | 0.23i | 0.42 |
| (−1, 0, 0) | 80 | 0.19i | 0.42 |
| (3/4, 0, −1/4) | 320 | 0.24i | 0.34 |

The mesh's modes are spread as follows, per atom of the crystal. Each mode is divided among the elements by their shares of its kinetic energy.

| Frequency (THz) | All | Mn | Br | Sr | Cs | Hg | Pb |
| --- | --- | --- | --- | --- | --- | --- | --- |
| 0.00 to 0.21 | 0.0053 | 0.0001 | 0.0025 | 0.0002 | 0.0013 | 0.0002 | 0.0011 |
| 0.21 to 0.43 | 0.0488 | 0.0004 | 0.0252 | 0.0012 | 0.0149 | 0.0009 | 0.0061 |
| 0.43 to 0.64 | 0.1145 | 0.0008 | 0.0542 | 0.0018 | 0.0457 | 0.0021 | 0.0099 |
| 0.64 to 0.86 | 0.1680 | 0.0011 | 0.0800 | 0.0026 | 0.0655 | 0.0048 | 0.0141 |
| 0.86 to 1.07 | 0.2021 | 0.0018 | 0.0908 | 0.0031 | 0.0738 | 0.0158 | 0.0168 |
| 1.07 to 1.28 | 0.2174 | 0.0020 | 0.1036 | 0.0033 | 0.0783 | 0.0152 | 0.0151 |
| 1.28 to 1.50 | 0.2286 | 0.0020 | 0.1233 | 0.0036 | 0.0779 | 0.0073 | 0.0146 |
| 1.50 to 1.71 | 0.2560 | 0.0023 | 0.1545 | 0.0035 | 0.0738 | 0.0046 | 0.0173 |
| 1.71 to 1.92 | 0.2531 | 0.0026 | 0.1626 | 0.0037 | 0.0631 | 0.0044 | 0.0168 |
| 1.92 to 2.14 | 0.2107 | 0.0035 | 0.1422 | 0.0039 | 0.0439 | 0.0036 | 0.0137 |
| 2.14 to 2.35 | 0.1551 | 0.0037 | 0.1071 | 0.0043 | 0.0252 | 0.0017 | 0.0130 |
| 2.35 to 2.57 | 0.1582 | 0.0040 | 0.1111 | 0.0090 | 0.0187 | 0.0014 | 0.0141 |
| 2.57 to 2.78 | 0.1361 | 0.0016 | 0.0999 | 0.0067 | 0.0105 | 0.0007 | 0.0167 |
| 2.78 to 2.99 | 0.0747 | 0.0044 | 0.0514 | 0.0030 | 0.0024 | 0.0007 | 0.0128 |
| 2.99 to 3.21 | 0.0578 | 0.0034 | 0.0431 | 0.0015 | 0.0008 | 0.0005 | 0.0085 |
| 3.21 to 3.42 | 0.0809 | 0.0105 | 0.0568 | 0.0047 | 0.0009 | 0.0007 | 0.0073 |
| 3.42 to 3.64 | 0.0724 | 0.0094 | 0.0445 | 0.0095 | 0.0007 | 0.0001 | 0.0082 |
| 3.64 to 3.85 | 0.0430 | 0.0049 | 0.0301 | 0.0036 | 0.0002 | 0.0001 | 0.0039 |
| 3.85 to 4.06 | 0.0533 | 0.0058 | 0.0401 | 0.0034 | 0.0002 | 0.0002 | 0.0036 |
| 4.06 to 4.28 | 0.0557 | 0.0099 | 0.0343 | 0.0081 | 0.0002 | 0.0001 | 0.0031 |
| 4.28 to 4.49 | 0.0536 | 0.0098 | 0.0307 | 0.0108 | 0.0002 | 0.0001 | 0.0020 |
| 4.49 to 4.71 | 0.0542 | 0.0115 | 0.0288 | 0.0124 | 0.0002 | 0.0001 | 0.0012 |
| 4.71 to 4.92 | 0.0484 | 0.0066 | 0.0311 | 0.0095 | 0.0001 | 0.0001 | 0.0009 |
| 4.92 to 5.13 | 0.0552 | 0.0084 | 0.0355 | 0.0099 | 0.0002 | 0.0002 | 0.0011 |
| 5.13 to 5.35 | 0.0613 | 0.0104 | 0.0394 | 0.0100 | 0.0002 | 0.0002 | 0.0011 |
| 5.35 to 5.56 | 0.0456 | 0.0107 | 0.0271 | 0.0068 | 0.0002 | 0.0002 | 0.0006 |
| 5.56 to 5.77 | 0.0438 | 0.0099 | 0.0239 | 0.0090 | 0.0002 | 0.0002 | 0.0005 |
| 5.77 to 5.99 | 0.0107 | 0.0048 | 0.0054 | 0.0004 | 0.0000 | 0.0000 | 0.0000 |
| 5.99 to 6.20 | 0.0081 | 0.0037 | 0.0041 | 0.0003 | 0.0000 | 0.0000 | 0.0000 |
| 6.20 to 6.42 | 0.0250 | 0.0001 | 0.0157 | 0.0002 | 0.0000 | 0.0088 | 0.0001 |

#### Heat capacity and entropy

With x = hν/kT, a mode adds k·x²eˣ/(eˣ − 1)² to the heat capacity, k[x/(eˣ − 1) − ln(1 − e⁻ˣ)] to the entropy, and hν/2 + kT ln(1 − e⁻ˣ) to the free energy. These are averaged over the mesh, and given per atom. The mean square frequency is 7.44 THz², which corresponds to a Debye temperature of (h/k)·√(5⟨ν²⟩/3) = 169 K.

| T (K) | Free energy (meV) | Energy (meV) | Entropy (k) | Cv (k) | Cv (J/(g K)) |
| --- | --- | --- | --- | --- | --- |
| 0 | 14.42 | 14.42 | 0.0000 | 0.0000 | 0.0000 |
| 30 | 13.55 | 15.96 | 0.9299 | 1.3778 | 0.1121 |
| 40 | 12.56 | 17.31 | 1.3804 | 1.7516 | 0.1425 |
| 50 | 11.18 | 18.95 | 1.8020 | 2.0233 | 0.1646 |
| 75 | 6.29 | 23.80 | 2.7098 | 2.4330 | 0.1979 |
| 100 | −0.37 | 29.29 | 3.4411 | 2.6396 | 0.2147 |
| 125 | −8.45 | 35.11 | 4.0436 | 2.7536 | 0.2240 |
| 150 | −17.72 | 41.12 | 4.5521 | 2.8217 | 0.2295 |
| 200 | −39.19 | 53.45 | 5.3752 | 2.8944 | 0.2355 |
| 250 | −63.80 | 66.01 | 6.0253 | 2.9299 | 0.2383 |
| 300 | −90.95 | 78.68 | 6.5614 | 2.9497 | 0.2400 |
| 350 | −120.22 | 91.42 | 7.0171 | 2.9618 | 0.2409 |
| 400 | −151.33 | 104.20 | 7.4131 | 2.9698 | 0.2416 |
| 450 | −184.04 | 117.00 | 7.7633 | 2.9753 | 0.2420 |
| 500 | −218.18 | 129.83 | 8.0770 | 2.9792 | 0.2424 |
| 600 | −290.19 | 155.53 | 8.6206 | 2.9844 | 0.2428 |
| 700 | −366.51 | 181.26 | 9.0809 | 2.9875 | 0.2430 |
| 800 | −446.52 | 207.02 | 9.4800 | 2.9896 | 0.2432 |
| 900 | −529.76 | 232.78 | 9.8322 | 2.9910 | 0.2433 |
| 1000 | −615.87 | 258.56 | 10.1474 | 2.9920 | 0.2434 |

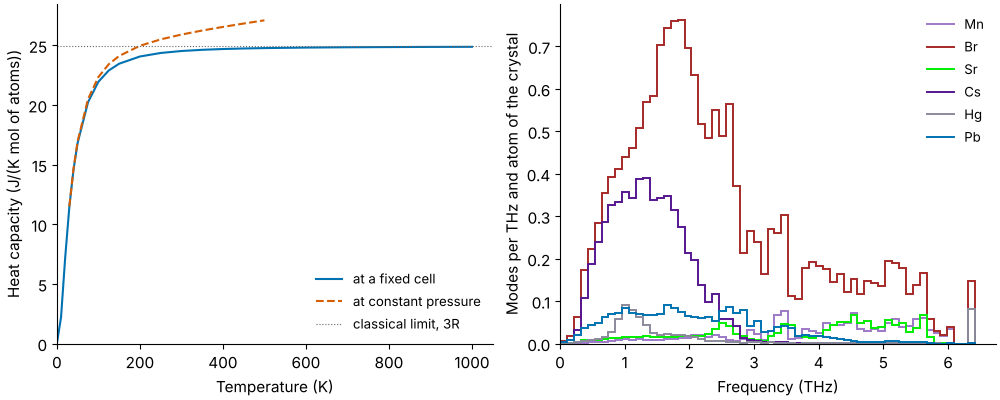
The lattice's heat capacity in S754 (left), and the density of the phonons from which it comes, divided among the elements by their shares of each mode's kinetic energy (right). The curve at constant pressure ends before the strain from warming passes 1.7% in the mean or 3% in one direction.

#### Stiffness

The cell was strained by ±0.6% in each of the six Voigt directions, with shears as engineering strains, and its atoms were relaxed each time. x, y and z are the Cartesian axes in which the conventional cell's unit vectors are a = (−1.000, −0.001, 0.001), b = (0.001, 1.000, 0.004), c = (0.452, −0.003, −0.892). Stresses are in GPa, and positive in tension.

| Strain | xx | yy | zz | yz | xz | xy | Energy (meV/atom) | Largest shift (Å) |
| --- | --- | --- | --- | --- | --- | --- | --- | --- |
| +xx | 0.211 | 0.054 | 0.098 | 0.000 | −0.001 | 0.000 | 0.145 | 0.037 |
| −xx | −0.219 | −0.057 | −0.104 | −0.001 | 0.002 | 0.002 | 0.148 | 0.036 |
| +yy | 0.054 | 0.199 | 0.069 | −0.002 | −0.002 | 0.001 | 0.139 | 0.047 |
| −yy | −0.057 | −0.209 | −0.071 | 0.003 | 0.002 | −0.001 | 0.144 | 0.051 |
| +zz | 0.096 | 0.067 | 0.238 | 0.007 | −0.001 | −0.001 | 0.167 | 0.031 |
| −zz | −0.104 | −0.073 | −0.254 | −0.007 | 0.002 | 0.001 | 0.171 | 0.035 |
| +yz | 0.001 | −0.003 | 0.006 | 0.039 | 0.001 | 0.000 | 0.029 | 0.020 |
| −yz | 0.000 | 0.002 | −0.008 | −0.035 | −0.002 | 0.000 | 0.024 | 0.031 |
| +xz | −0.001 | −0.002 | 0.000 | 0.001 | 0.036 | −0.002 | 0.024 | 0.029 |
| −xz | 0.001 | 0.002 | 0.002 | −0.001 | −0.034 | 0.002 | 0.023 | 0.030 |
| +xy | 0.000 | 0.001 | −0.001 | 0.000 | −0.002 | 0.042 | 0.031 | 0.013 |
| −xy | 0.000 | −0.001 | 0.000 | 0.000 | 0.002 | −0.042 | 0.031 | 0.012 |

Each column of the stiffness is the difference between two such stresses over 0.012. So C₁₁ = (0.211 − (−0.219))/0.012 = 35.9 GPa. Making the matrix symmetric and giving it the relaxed structure's symmetry changes no entry by more than 0.1 GPa.

| C (GPa) | xx | yy | zz | yz | xz | xy |
| --- | --- | --- | --- | --- | --- | --- |
| xx | 35.9 | 9.3 | 16.8 | 0.1 | −0.2 | −0.1 |
| yy | 9.3 | 34.0 | 11.7 | −0.4 | −0.3 | 0.2 |
| zz | 16.8 | 11.7 | 41.0 | 1.2 | −0.2 | −0.1 |
| yz | 0.1 | −0.4 | 1.2 | 6.1 | 0.2 | 0.0 |
| xz | −0.2 | −0.3 | −0.2 | 0.2 | 5.8 | −0.4 |
| xy | −0.1 | 0.2 | −0.1 | 0.0 | −0.4 | 6.9 |

Its least eigenvalue is 5.6 GPa, so it resists every strain. Its inverse is the compliance S, and one over the sum of S's upper left nine entries is the static bulk modulus under even pressure, 20.2 GPa.

#### Grüneisen parameters

The force constants were calculated again in each of the twelve strained cells. A mode with eigenvector e and angular frequency ω then has γᵢ = −⟨e|∂D/∂εᵢ|e⟩/(2ω²) = −∂ln ω/∂εᵢ, where D is the dynamical matrix, and its volume parameter is the mean of γ along x, y and z. The optical modes at Γ are these. Modes within 0.005 THz share their mean. No separate long-range electric term is added to the phonons, so the splitting of longitudinal from transverse optical modes is missing at Γ and rough near it.

| Mode | THz | Mostly | γ xx | γ yy | γ zz | γ volume |
| --- | --- | --- | --- | --- | --- | --- |
| 4 | 0.45 | Cs 55% | 2.64 | 6.32 | −2.14 | 2.27 |
| 5 | 0.54 | Br 48% | 4.59 | 4.45 | −8.12 | 0.31 |
| 6 | 0.61 | Br 51% | −0.87 | 1.30 | 4.52 | 1.65 |
| 7 | 0.64 | Br 55% | −4.36 | 10.52 | 0.87 | 2.34 |
| 8 | 0.69 | Br 55% | 0.61 | 2.39 | −0.57 | 0.81 |
| 9 | 0.74 | Cs 48% | 4.35 | 5.26 | −0.36 | 3.08 |
| 10 | 0.76 | Br 47% | 0.09 | 7.97 | 1.46 | 3.17 |
| 11 | 0.77 | Br 47% | 2.35 | 2.14 | −1.65 | 0.95 |
| 12 | 0.82 | Br 49% | 2.30 | 2.78 | −1.86 | 1.07 |
| 13 | 0.83 | Br 48% | 2.30 | 2.78 | −1.86 | 1.07 |
| 14 | 0.86 | Cs 33% | 1.46 | 3.45 | 0.32 | 1.74 |
| 15 | 0.90 | Br 49% | 0.70 | 1.94 | 0.07 | 0.90 |
| 16 | 0.93 | Br 48% | 1.29 | 3.25 | 0.25 | 1.60 |
| 17 | 0.95 | Br 42% | 1.42 | 2.33 | 1.11 | 1.62 |
| 18 | 0.98 | Br 35% | 2.01 | 0.10 | 0.21 | 0.77 |
| 19 | 1.00 | Br 43% | 1.90 | 3.04 | 1.50 | 2.15 |
| 20 | 1.01 | Br 41% | 0.43 | 3.10 | 0.50 | 1.34 |
| 21 | 1.04 | Cs 43% | 1.56 | 2.04 | 0.53 | 1.37 |
| 22 | 1.06 | Br 62% | 0.42 | 5.01 | 0.67 | 2.03 |
| 23 | 1.07 | Br 41% | 1.46 | 1.71 | 0.64 | 1.27 |
| 24 | 1.10 | Br 46% | 2.01 | 3.86 | 1.62 | 2.50 |
| 25 | 1.12 | Br 47% | 1.68 | 2.15 | 1.17 | 1.66 |
| 26 | 1.13 | Br 44% | 2.32 | 1.99 | 0.74 | 1.68 |
| 27 | 1.18 | Br 55% | 0.89 | 1.74 | 1.73 | 1.45 |
| 28 | 1.19 | Br 57% | 1.46 | 2.56 | 2.28 | 2.10 |
| 29 | 1.21 | Br 55% | 2.15 | 2.10 | 0.67 | 1.64 |
| 30 | 1.23 | Br 56% | 0.89 | 2.78 | 2.13 | 1.93 |
| 31 | 1.24 | Br 44% | 2.47 | 1.69 | 1.22 | 1.79 |
| 32 | 1.28 | Cs 46% | 2.01 | 2.29 | 1.97 | 2.09 |
| 33 | 1.30 | Br 57% | 0.56 | 2.06 | 1.34 | 1.32 |
| 34 | 1.32 | Br 55% | 2.15 | 3.79 | −0.35 | 1.86 |
| 35 | 1.38 | Br 58% | 1.17 | 2.91 | 2.27 | 2.11 |
| 36 | 1.40 | Br 50% | 1.79 | 2.11 | 1.84 | 1.92 |
| 37 | 1.42 | Br 58% | 1.00 | 1.93 | 1.79 | 1.57 |
| 38 | 1.43 | Br 62% | 1.95 | 2.19 | 2.37 | 2.17 |
| 39 | 1.44 | Cs 49% | 1.53 | 2.28 | 2.26 | 2.03 |
| 40 | 1.48 | Br 59% | 2.34 | 2.66 | 2.23 | 2.41 |
| 41 | 1.49 | Br 56% | 1.30 | 2.32 | 2.05 | 1.89 |
| 42 | 1.52 | Br 58% | 1.41 | 3.13 | 2.32 | 2.29 |
| 43 | 1.53 | Br 56% | 1.81 | 2.65 | 2.75 | 2.40 |
| 44 | 1.56 | Br 59% | 1.26 | 2.26 | 2.33 | 1.95 |
| 45 | 1.60 | Br 70% | 2.97 | 2.84 | 3.56 | 3.12 |
| 46 | 1.61 | Br 60% | 1.95 | 2.40 | 2.37 | 2.24 |
| 47 | 1.63 | Br 60% | 1.64 | 2.44 | 2.55 | 2.21 |
| 48 | 1.67 | Br 56% | 2.32 | 3.18 | 3.37 | 2.96 |
| 49 | 1.68 | Br 54% | 2.03 | 1.83 | 2.07 | 1.98 |
| 50 | 1.70 | Br 68% | 1.34 | 2.57 | 2.95 | 2.28 |
| 51 | 1.73 | Br 58% | 2.38 | 2.44 | 1.71 | 2.18 |
| 52 | 1.74 | Br 52% | 1.53 | 2.03 | 3.50 | 2.35 |
| 53 | 1.76 | Br 61% | 2.42 | 3.43 | 1.64 | 2.50 |
| 54 | 1.76 | Br 80% | 1.62 | 2.70 | 1.46 | 1.93 |
| 55 | 1.78 | Br 64% | 1.57 | 2.04 | 2.49 | 2.03 |
| 56 | 1.81 | Br 77% | 3.17 | 2.26 | 1.66 | 2.36 |
| 57 | 1.83 | Br 70% | 1.40 | 2.20 | 3.28 | 2.29 |
| 58 | 1.84 | Br 64% | 2.54 | 2.66 | 3.04 | 2.75 |
| 59 | 1.87 | Br 69% | 1.84 | 2.46 | 2.42 | 2.24 |
| 60 | 1.89 | Br 69% | 2.91 | 2.19 | 2.80 | 2.63 |
| 61 | 1.93 | Br 66% | 1.97 | 3.29 | 2.18 | 2.48 |
| 62 | 1.95 | Br 65% | 1.80 | 3.06 | 3.10 | 2.65 |
| 63 | 1.99 | Br 77% | 2.20 | 1.88 | 2.88 | 2.32 |
| 64 | 2.02 | Br 69% | 1.42 | 2.33 | 2.49 | 2.08 |
| 65 | 2.03 | Br 72% | 2.56 | 2.34 | 1.84 | 2.25 |
| 66 | 2.08 | Br 66% | 2.57 | 2.00 | 1.82 | 2.13 |
| 67 | 2.10 | Br 69% | 1.87 | 2.23 | 2.58 | 2.23 |
| 68 | 2.10 | Br 61% | 1.99 | 2.50 | 2.83 | 2.44 |
| 69 | 2.15 | Br 78% | 2.48 | 1.69 | 2.09 | 2.09 |
| 70 | 2.17 | Br 71% | 2.03 | 2.09 | 1.87 | 2.00 |
| 71 | 2.19 | Br 69% | 2.46 | 2.26 | 1.87 | 2.20 |
| 72 | 2.21 | Br 53% | 3.71 | 0.82 | 0.85 | 1.80 |
| 73 | 2.23 | Br 78% | 2.75 | 1.44 | 1.66 | 1.95 |
| 74 | 2.27 | Br 68% | 2.25 | 1.59 | 2.44 | 2.09 |
| 75 | 2.32 | Br 72% | 1.28 | 1.90 | 1.88 | 1.69 |
| 76 | 2.35 | Br 82% | 1.66 | 2.41 | 2.49 | 2.19 |
| 77 | 2.37 | Br 62% | 2.47 | 2.45 | 2.37 | 2.43 |
| 78 | 2.42 | Br 74% | 0.71 | 4.93 | 2.83 | 2.83 |
| 79 | 2.44 | Br 57% | 3.48 | 1.89 | 1.45 | 2.27 |
| 80 | 2.45 | Br 57% | 2.46 | 1.06 | 1.38 | 1.64 |
| 81 | 2.49 | Br 76% | 1.30 | 1.76 | 1.76 | 1.60 |
| 82 | 2.56 | Br 76% | 1.87 | 1.83 | 1.71 | 1.80 |
| 83 | 2.57 | Br 68% | 1.77 | 1.21 | 1.85 | 1.61 |
| 84 | 2.60 | Br 85% | 1.76 | 1.53 | 1.64 | 1.64 |
| 85 | 2.61 | Br 73% | 2.53 | 1.82 | 1.71 | 2.02 |
| 86 | 2.65 | Br 79% | 1.00 | 0.95 | 1.64 | 1.20 |
| 87 | 2.67 | Br 76% | 1.99 | 0.81 | 1.15 | 1.32 |
| 88 | 2.69 | Br 81% | 1.77 | 1.16 | 1.89 | 1.61 |
| 89 | 2.90 | Br 76% | 2.46 | −0.04 | 0.40 | 0.94 |
| 90 | 2.98 | Br 89% | 0.54 | 0.92 | 2.92 | 1.46 |
| 91 | 3.07 | Pb 68% | −0.48 | 2.90 | 0.48 | 0.97 |
| 92 | 3.24 | Br 79% | 3.36 | 1.65 | 1.31 | 2.10 |
| 93 | 3.28 | Br 80% | 2.59 | 2.03 | 1.47 | 2.03 |
| 94 | 3.36 | Br 59% | 0.54 | 2.04 | 1.45 | 1.34 |
| 95 | 3.41 | Br 70% | 0.80 | 1.69 | 2.17 | 1.55 |
| 96 | 3.47 | Br 85% | 1.50 | 1.41 | 1.46 | 1.45 |
| 97 | 3.50 | Br 53% | 6.64 | −0.33 | 0.02 | 2.11 |
| 98 | 3.66 | Br 40% | 3.00 | 0.00 | 0.46 | 1.15 |
| 99 | 3.70 | Br 81% | 2.29 | 0.85 | 1.98 | 1.71 |
| 100 | 3.77 | Br 71% | 1.07 | −0.22 | 2.21 | 1.02 |
| 101 | 3.96 | Br 83% | 0.31 | 0.16 | 1.55 | 0.67 |
| 102 | 4.07 | Mn 53% | 1.10 | −1.75 | 0.38 | −0.09 |
| 103 | 4.30 | Br 57% | 0.70 | 0.94 | 2.67 | 1.44 |
| 104 | 4.37 | Br 62% | 0.82 | 1.12 | 1.78 | 1.24 |
| 105 | 4.49 | Br 64% | 1.28 | 1.00 | 1.25 | 1.18 |
| 106 | 4.52 | Br 62% | 1.73 | 0.35 | 2.15 | 1.41 |
| 107 | 4.55 | Br 44% | 0.95 | 2.76 | 0.19 | 1.30 |
| 108 | 4.64 | Br 59% | 1.46 | 1.01 | 1.41 | 1.29 |
| 109 | 4.73 | Br 58% | 1.79 | 0.98 | 1.31 | 1.36 |
| 110 | 4.87 | Br 74% | 1.77 | 0.19 | 1.62 | 1.19 |
| 111 | 4.92 | Br 58% | 1.27 | −0.05 | 2.56 | 1.26 |
| 112 | 5.01 | Br 76% | 1.50 | 0.93 | 0.39 | 0.94 |
| 113 | 5.03 | Br 77% | 0.92 | 0.27 | 2.51 | 1.23 |
| 114 | 5.14 | Mn 57% | 0.65 | 6.79 | −1.14 | 2.10 |
| 115 | 5.27 | Br 71% | 1.10 | 0.10 | 2.15 | 1.11 |
| 116 | 5.42 | Br 60% | 0.78 | −0.17 | 4.40 | 1.67 |
| 117 | 5.48 | Br 58% | −0.41 | 0.76 | −0.43 | −0.03 |
| 118 | 5.54 | Br 58% | 0.91 | 0.12 | 3.28 | 1.43 |
| 119 | 5.61 | Br 51% | −1.13 | 1.82 | −0.39 | 0.10 |
| 120 | 6.33 | Br 63% | −2.47 | −2.26 | 1.24 | −1.16 |

Over the whole mesh, with the branches numbered by frequency at each wave vector:

| Branch | Range (THz) | Mean γ | Its standard deviation | Heat capacity at 300 K (k) | Mostly |
| --- | --- | --- | --- | --- | --- |
| 1 | 0.23i to 0.41 | −2.02 | 3.40 | 0.849 | Br 52% |
| 2 | 0.15 to 0.45 | −0.83 | 2.10 | 1.000 | Br 51% |
| 3 | 0.23 to 0.50 | 0.00 | 1.61 | 1.000 | Br 48% |
| 4 | 0.43 to 0.55 | 0.97 | 0.82 | 0.999 | Br 45% |
| 5 | 0.47 to 0.59 | 1.10 | 1.09 | 0.999 | Br 48% |
| 6 | 0.53 to 0.64 | 1.06 | 1.01 | 0.999 | Br 48% |
| 7 | 0.56 to 0.68 | 1.48 | 0.81 | 0.999 | Br 48% |
| 8 | 0.61 to 0.71 | 1.56 | 0.81 | 0.999 | Br 50% |
| 9 | 0.64 to 0.74 | 1.58 | 0.71 | 0.999 | Br 48% |
| 10 | 0.67 to 0.77 | 1.71 | 0.71 | 0.999 | Br 47% |
| 11 | 0.71 to 0.80 | 1.97 | 0.81 | 0.999 | Br 48% |
| 12 | 0.74 to 0.83 | 1.96 | 0.70 | 0.999 | Br 47% |
| 13 | 0.79 to 0.86 | 1.96 | 0.62 | 0.999 | Br 47% |
| 14 | 0.81 to 0.89 | 2.01 | 0.55 | 0.998 | Br 47% |
| 15 | 0.84 to 0.92 | 1.90 | 0.41 | 0.998 | Br 47% |
| 16 | 0.87 to 0.94 | 1.76 | 0.48 | 0.998 | Br 45% |
| 17 | 0.89 to 0.97 | 1.81 | 0.35 | 0.998 | Br 45% |
| 18 | 0.91 to 1.00 | 1.78 | 0.34 | 0.998 | Br 44% |
| 19 | 0.93 to 1.04 | 1.72 | 0.29 | 0.998 | Br 44% |
| 20 | 0.96 to 1.06 | 1.76 | 0.31 | 0.998 | Br 43% |
| 21 | 0.98 to 1.08 | 1.82 | 0.32 | 0.998 | Br 46% |
| 22 | 1.00 to 1.11 | 1.91 | 0.32 | 0.998 | Br 47% |
| 23 | 1.02 to 1.13 | 1.87 | 0.26 | 0.997 | Br 47% |
| 24 | 1.05 to 1.19 | 1.86 | 0.27 | 0.997 | Br 45% |
| 25 | 1.08 to 1.20 | 1.85 | 0.21 | 0.997 | Br 46% |
| 26 | 1.12 to 1.22 | 1.89 | 0.24 | 0.997 | Br 46% |
| 27 | 1.15 to 1.24 | 1.91 | 0.22 | 0.997 | Br 47% |
| 28 | 1.17 to 1.27 | 1.90 | 0.23 | 0.997 | Br 49% |
| 29 | 1.18 to 1.28 | 1.88 | 0.26 | 0.997 | Br 48% |
| 30 | 1.22 to 1.31 | 1.93 | 0.27 | 0.997 | Br 50% |
| 31 | 1.23 to 1.32 | 2.01 | 0.24 | 0.996 | Br 52% |
| 32 | 1.26 to 1.35 | 2.02 | 0.25 | 0.996 | Br 51% |
| 33 | 1.29 to 1.37 | 1.98 | 0.25 | 0.996 | Br 51% |
| 34 | 1.32 to 1.39 | 1.98 | 0.25 | 0.996 | Br 52% |
| 35 | 1.34 to 1.41 | 2.02 | 0.22 | 0.996 | Br 53% |
| 36 | 1.36 to 1.44 | 2.08 | 0.21 | 0.996 | Br 54% |
| 37 | 1.39 to 1.46 | 2.17 | 0.21 | 0.996 | Br 55% |
| 38 | 1.41 to 1.48 | 2.21 | 0.19 | 0.996 | Br 56% |
| 39 | 1.43 to 1.51 | 2.21 | 0.22 | 0.995 | Br 58% |
| 40 | 1.45 to 1.53 | 2.28 | 0.21 | 0.995 | Br 59% |
| 41 | 1.49 to 1.55 | 2.27 | 0.23 | 0.995 | Br 60% |
| 42 | 1.50 to 1.58 | 2.25 | 0.21 | 0.995 | Br 60% |
| 43 | 1.53 to 1.59 | 2.29 | 0.20 | 0.995 | Br 61% |
| 44 | 1.55 to 1.62 | 2.29 | 0.22 | 0.995 | Br 62% |
| 45 | 1.57 to 1.63 | 2.24 | 0.22 | 0.995 | Br 62% |
| 46 | 1.59 to 1.65 | 2.25 | 0.23 | 0.994 | Br 60% |
| 47 | 1.62 to 1.67 | 2.29 | 0.20 | 0.994 | Br 60% |
| 48 | 1.64 to 1.70 | 2.23 | 0.19 | 0.994 | Br 59% |
| 49 | 1.66 to 1.72 | 2.23 | 0.19 | 0.994 | Br 60% |
| 50 | 1.67 to 1.74 | 2.26 | 0.20 | 0.994 | Br 60% |
| 51 | 1.70 to 1.76 | 2.19 | 0.19 | 0.994 | Br 61% |
| 52 | 1.72 to 1.77 | 2.21 | 0.17 | 0.994 | Br 63% |
| 53 | 1.73 to 1.79 | 2.26 | 0.18 | 0.993 | Br 63% |
| 54 | 1.75 to 1.82 | 2.29 | 0.17 | 0.993 | Br 64% |
| 55 | 1.78 to 1.84 | 2.25 | 0.16 | 0.993 | Br 65% |
| 56 | 1.80 to 1.86 | 2.30 | 0.16 | 0.993 | Br 65% |
| 57 | 1.82 to 1.88 | 2.30 | 0.15 | 0.993 | Br 67% |
| 58 | 1.84 to 1.91 | 2.27 | 0.17 | 0.993 | Br 66% |
| 59 | 1.86 to 1.93 | 2.25 | 0.16 | 0.992 | Br 65% |
| 60 | 1.88 to 1.95 | 2.27 | 0.19 | 0.992 | Br 66% |
| 61 | 1.91 to 1.97 | 2.27 | 0.18 | 0.992 | Br 66% |
| 62 | 1.93 to 2.01 | 2.20 | 0.20 | 0.992 | Br 69% |
| 63 | 1.95 to 2.02 | 2.13 | 0.17 | 0.992 | Br 69% |
| 64 | 1.97 to 2.06 | 2.10 | 0.15 | 0.991 | Br 69% |
| 65 | 1.99 to 2.08 | 2.10 | 0.16 | 0.991 | Br 67% |
| 66 | 2.01 to 2.11 | 2.20 | 0.15 | 0.991 | Br 66% |
| 67 | 2.04 to 2.13 | 2.21 | 0.15 | 0.991 | Br 67% |
| 68 | 2.07 to 2.17 | 2.17 | 0.15 | 0.990 | Br 67% |
| 69 | 2.09 to 2.20 | 2.16 | 0.17 | 0.990 | Br 66% |
| 70 | 2.12 to 2.24 | 2.14 | 0.17 | 0.990 | Br 66% |
| 71 | 2.17 to 2.26 | 2.10 | 0.15 | 0.990 | Br 69% |
| 72 | 2.19 to 2.30 | 2.02 | 0.16 | 0.989 | Br 69% |
| 73 | 2.22 to 2.33 | 2.02 | 0.21 | 0.989 | Br 70% |
| 74 | 2.25 to 2.39 | 2.05 | 0.22 | 0.989 | Br 71% |
| 75 | 2.30 to 2.41 | 1.96 | 0.16 | 0.988 | Br 71% |
| 76 | 2.34 to 2.44 | 1.95 | 0.21 | 0.988 | Br 73% |
| 77 | 2.37 to 2.46 | 1.98 | 0.20 | 0.988 | Br 69% |
| 78 | 2.40 to 2.51 | 1.77 | 0.24 | 0.987 | Br 68% |
| 79 | 2.43 to 2.54 | 1.66 | 0.25 | 0.987 | Br 69% |
| 80 | 2.46 to 2.57 | 1.71 | 0.30 | 0.987 | Br 69% |
| 81 | 2.51 to 2.60 | 1.73 | 0.29 | 0.986 | Br 73% |
| 82 | 2.55 to 2.65 | 1.65 | 0.21 | 0.986 | Br 74% |
| 83 | 2.57 to 2.67 | 1.66 | 0.19 | 0.985 | Br 74% |
| 84 | 2.59 to 2.69 | 1.57 | 0.14 | 0.985 | Br 76% |
| 85 | 2.62 to 2.72 | 1.60 | 0.19 | 0.985 | Br 74% |
| 86 | 2.65 to 2.81 | 1.69 | 0.29 | 0.984 | Br 70% |
| 87 | 2.69 to 2.89 | 1.47 | 0.30 | 0.983 | Br 64% |
| 88 | 2.70 to 2.98 | 1.37 | 0.36 | 0.983 | Br 70% |
| 89 | 2.89 to 3.02 | 1.23 | 0.20 | 0.982 | Br 78% |
| 90 | 2.95 to 3.07 | 1.39 | 0.35 | 0.981 | Br 69% |
| 91 | 3.00 to 3.22 | 1.73 | 0.49 | 0.980 | Br 74% |
| 92 | 3.11 to 3.27 | 1.90 | 0.22 | 0.978 | Br 78% |
| 93 | 3.20 to 3.35 | 1.77 | 0.28 | 0.978 | Br 75% |
| 94 | 3.28 to 3.39 | 1.38 | 0.31 | 0.976 | Br 65% |
| 95 | 3.34 to 3.48 | 1.38 | 0.20 | 0.976 | Br 65% |
| 96 | 3.41 to 3.52 | 1.42 | 0.24 | 0.975 | Br 65% |
| 97 | 3.46 to 3.63 | 1.48 | 0.28 | 0.974 | Br 61% |
| 98 | 3.52 to 3.68 | 1.43 | 0.20 | 0.973 | Br 57% |
| 99 | 3.67 to 3.88 | 1.18 | 0.33 | 0.970 | Br 70% |
| 100 | 3.73 to 3.99 | 1.23 | 0.31 | 0.969 | Br 76% |
| 101 | 3.82 to 4.07 | 1.20 | 0.31 | 0.967 | Br 77% |
| 102 | 3.94 to 4.16 | 0.83 | 0.45 | 0.966 | Br 67% |
| 103 | 4.04 to 4.29 | 0.89 | 0.39 | 0.964 | Br 61% |
| 104 | 4.12 to 4.38 | 0.99 | 0.34 | 0.962 | Br 60% |
| 105 | 4.19 to 4.49 | 1.07 | 0.35 | 0.961 | Br 61% |
| 106 | 4.30 to 4.54 | 1.03 | 0.26 | 0.959 | Br 53% |
| 107 | 4.45 to 4.62 | 1.43 | 0.29 | 0.957 | Br 49% |
| 108 | 4.56 to 4.75 | 1.13 | 0.41 | 0.955 | Br 57% |
| 109 | 4.67 to 4.83 | 1.39 | 0.21 | 0.953 | Br 63% |
| 110 | 4.75 to 4.95 | 1.15 | 0.23 | 0.951 | Br 65% |
| 111 | 4.89 to 5.08 | 1.12 | 0.19 | 0.948 | Br 63% |
| 112 | 4.98 to 5.16 | 1.16 | 0.13 | 0.947 | Br 66% |
| 113 | 5.07 to 5.27 | 1.21 | 0.25 | 0.945 | Br 65% |
| 114 | 5.14 to 5.32 | 1.16 | 0.31 | 0.944 | Br 65% |
| 115 | 5.25 to 5.41 | 1.14 | 0.18 | 0.942 | Br 62% |
| 116 | 5.36 to 5.58 | 1.32 | 0.37 | 0.939 | Br 59% |
| 117 | 5.45 to 5.70 | 1.36 | 0.21 | 0.936 | Br 57% |
| 118 | 5.55 to 5.73 | 1.35 | 0.14 | 0.935 | Br 55% |
| 119 | 5.64 to 6.08 | −0.05 | 0.15 | 0.929 | Br 50% |
| 120 | 6.34 to 6.42 | −1.08 | 0.05 | 0.918 | Br 63% |

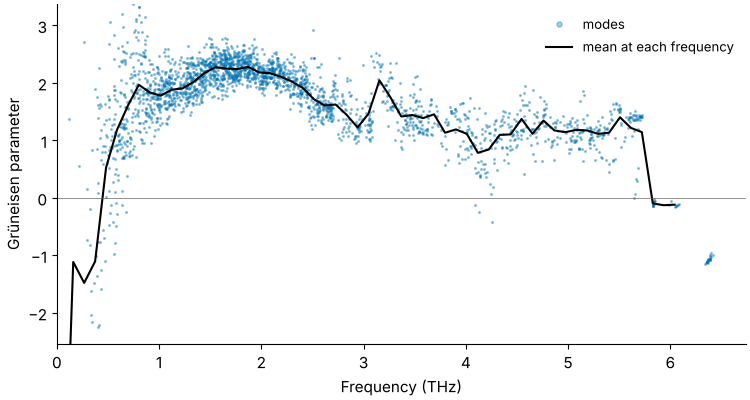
The volume Grüneisen parameters of 2,500 modes of S754 picked at random from the mesh, of which 32 lie outside the plot. A positive one softens as the crystal swells. Modes with a negative one hold 3.5% of the heat capacity at 300 K.

#### Expansion to first order

Warming at a fixed cell builds up a thermal pressure, positive in compression, whose slope with temperature is Σ c·γᵢ/V over the modes, where c is a mode's heat capacity. Letting the cell yield turns that into α = S·Σ c·γ/V. At 300 K, Cv = 2.9497 k per atom and V = 36.330 Å³ per atom, so Cv/V = 1.1210 MPa/K.

| Direction | γ, weighted by heat capacity | Thermal pressure's slope (MPa/K) | α (10⁻⁶/K) |
| --- | --- | --- | --- |
| xx | 1.598 | 1.791 | 31.30 |
| yy | 2.108 | 2.364 | 58.56 |
| zz | 1.346 | 1.509 | 7.33 |
| yz | −0.029 | −0.032 | −3.14 |
| xz | −0.039 | −0.044 | −4.60 |
| xy | −0.148 | −0.166 | −25.31 |

The first three add up to a volume coefficient of 97.2×10⁻⁶/K, and the shears are engineering strains. The tensor's principal values are 6.9, 26.7, 63.5×10⁻⁶/K. Zero-point motion alone swells the static cell by 0.48% in volume. The heat capacity at constant pressure adds T·V·α·C·α, which is 0.1658 k per atom at 300 K.

| T (K) | γ = αBV/Cv | α along a (10⁻⁶/K) | along b | along c | α volume | Volume over the static one (%) | Cp (J/(K mol of atoms)) |
| --- | --- | --- | --- | --- | --- | --- | --- |
| 30 | 1.924 | 15.94 | 39.04 | 1.52 | 49.81 | 0.542 | 11.501 |
| 40 | 1.910 | 20.25 | 45.21 | 4.19 | 62.88 | 0.598 | 14.652 |
| 50 | 1.886 | 23.25 | 49.01 | 6.27 | 71.70 | 0.666 | 16.960 |
| 75 | 1.833 | 27.30 | 53.78 | 9.60 | 83.82 | 0.862 | 20.496 |
| 100 | 1.802 | 29.06 | 55.82 | 11.37 | 89.41 | 1.080 | 22.345 |
| 125 | 1.785 | 29.93 | 56.86 | 12.36 | 92.35 | 1.307 | 23.421 |
| 150 | 1.774 | 30.42 | 57.46 | 12.96 | 94.06 | 1.541 | 24.112 |
| 200 | 1.762 | 30.92 | 58.07 | 13.60 | 95.85 | 2.016 | 24.962 |
| 250 | 1.757 | 31.15 | 58.37 | 13.92 | 96.71 | 2.498 | 25.500 |
| 300 | 1.753 | 31.28 | 58.53 | 14.10 | 97.19 | 2.982 | 25.904 |
| 350 | 1.751 | 31.36 | 58.62 | 14.21 | 97.48 | 3.469 | 26.243 |
| 400 | 1.750 | 31.41 | 58.69 | 14.28 | 97.67 | 3.957 | 26.546 |
| 450 | 1.749 | 31.44 | 58.73 | 14.33 | 97.80 | 4.446 | 26.828 |
| 500 | 1.749 | 31.47 | 58.76 | 14.36 | 97.90 | 4.935 | 27.097 |

Under 30 K the mesh is too coarse for the few modes that count. By 600 K the strain from warming has passed 1.7% in the mean or 3% in one direction, and a theory of first order gives no value.

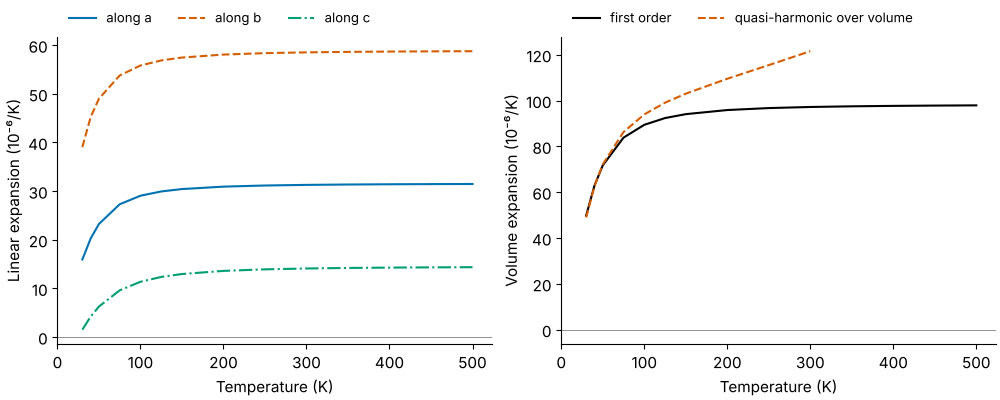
The coefficients of thermal expansion of S754, along the conventional cell's axes to first order (left) and of its volume (right). The first-order curves end before the strain from warming passes 1.7% in the mean or 3% in one direction. The quasi-harmonic curve ends where its least free energy leaves the volumes in the fit, or at 1,000 K.

#### The quasi-harmonic approximation over volume

At each of these volumes the cell's shape and the atoms were relaxed in the static potential, and the phonons were calculated again. Energies are in meV per atom, the static one being measured from the static minimum.

| Change (%) | Volume (Å³/atom) | Static energy | Static pressure (GPa) | Lowest mode (THz) | Mean (THz) | Phonons' free energy at 0 K | 300 K | 600 K | 900 K | In the fit |
| --- | --- | --- | --- | --- | --- | --- | --- | --- | --- | --- |
| −3.5 | 35.059 | 3.06 | 0.807 | 0.25i | 2.455 | 15.23 | −86.44 | −281.23 | −516.29 | yes |
| −2.0 | 35.603 | 0.96 | 0.435 | 0.25i | 2.397 | 14.87 | −88.38 | −285.10 | −522.13 | yes |
| −1.0 | 35.967 | 0.24 | 0.210 | 0.25i | 2.359 | 14.64 | −89.76 | −287.81 | −526.19 | yes |
| 0.0 | 36.330 | 0.00 | 0.000 | 0.23i | 2.325 | 14.42 | −90.97 | −290.24 | −529.84 | yes |
| 1.0 | 36.693 | 0.22 | −0.195 | 0.23i | 2.290 | 14.20 | −92.36 | −292.98 | −533.93 | yes |
| 2.0 | 37.057 | 0.87 | −0.376 | 0.23i | 2.256 | 14.00 | −93.65 | −295.55 | −537.78 | yes |
| 3.5 | 37.602 | 2.58 | −0.623 | 0.23i | 2.208 | 13.70 | −95.70 | −299.61 | −543.84 | yes |
| 5.0 | 38.147 | 5.06 | −0.822 | 0.25i | 2.166 | 13.43 | −97.90 | −303.95 | −550.32 | no |
| 7.0 | 38.873 | 8.94 | −0.964 | 0.29i | 2.147 | 13.32 | −98.92 | −305.99 | −553.37 | no |
| 9.5 | 39.781 | 15.15 | −1.221 | 0.30i | 2.084 | 12.93 | −101.97 | −312.04 | −562.43 | no |

Modes that are imaginary or under 0.1 THz are left out of the sums, and take their entropy with them. So the fit uses the longest run of volumes round the static one in which a real lowest mode keeps a third of its frequency, the share that is left out changes by under 0.05%, the cell relaxed, and the results lie on smooth curves.

The static energy is fitted by a third-order Birch–Murnaghan curve, which gives the calculated pressures within 0.01 GPa, and the phonons' free energy by a parabola, which misses it at 300 K by at most 0.056 meV per atom. Their sum F is least at the equilibrium volume. There B = V·∂²F/∂V², α = (∂s/∂V)/B with s the entropy, and Cp = Cv + T·V·B·α².

| T (K) | Volume (Å³/atom) | B (GPa) | α volume (10⁻⁶/K) | The same to first order | Cp (J/(K mol of atoms)) |
| --- | --- | --- | --- | --- | --- |
| 0 | 36.5030 | 19.9 | 0.0 | 0.0 | 0.000 |
| 50 | 36.5697 | 19.5 | 72.1 | 71.7 | 17.040 |
| 75 | 36.6435 | 19.1 | 86.3 | 83.8 | 20.552 |
| 100 | 36.7261 | 18.8 | 94.0 | 89.4 | 22.387 |
| 125 | 36.8152 | 18.4 | 99.1 | 92.4 | 23.457 |
| 150 | 36.9080 | 18.1 | 103.0 | 94.1 | 24.153 |
| 200 | 37.1051 | 17.4 | 109.5 | 95.9 | 25.035 |
| 250 | 37.3142 | 16.6 | 115.5 | 96.7 | 25.638 |
| 300 | 37.5361 | 15.9 | 121.5 | 97.2 | 26.143 |

By 350 K the least free energy has left the volumes in the fit, and no value is given.

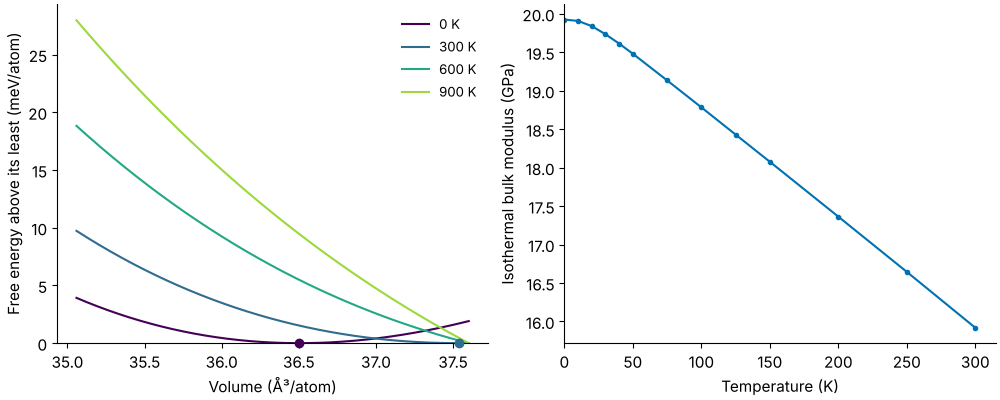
The fitted quasi-harmonic free energy of S754 against volume, each curve measured from its own lowest value, with a dot on each minimum that lies inside the range (left). The bulk modulus is the curvature at the minimum (right).

#### Error bars

The first-order calculation was repeated with a supercell of 120 atoms, a mesh of 6×6×6 and strains of ±1.0%. Its lowest mode is 0.57i THz. At 300 K the two runs give the following.

| Run | α along a (10⁻⁶/K) | along b | along c | α volume | γ = αBV/Cv | Static B (GPa) | Cp (J/(K mol of atoms)) | Entropy (J/(K mol of atoms)) |
| --- | --- | --- | --- | --- | --- | --- | --- | --- |
| Main | 31.28 | 58.53 | 14.10 | 97.19 | 1.75 | 20.22 | 25.90 | 54.55 |
| Repeated | 36.21 | 53.69 | 14.21 | 97.55 | 1.77 | 20.23 | 25.78 | 54.39 |

The fit over volume was repeated without an outer volume.

| Fit | B (GPa) | α volume (10⁻⁶/K) |
| --- | --- | --- |
| All volumes | 15.92 | 121.53 |
| Without the smallest | 15.73 | 123.96 |

| Value | Source | Arithmetic | Change |
| --- | --- | --- | --- |
| Volume expansion, first order (10⁻⁶/K) | supercell, mesh and strain | 97.55 − 97.19 | 0.36 |
| Volume expansion, first order (10⁻⁶/K) | the two theories | 121.53 − 97.19 | 24.34 |
| Volume expansion, quasi-harmonic over volume (10⁻⁶/K) | the two theories | 97.19 − 121.53 | −24.34 |
| Volume expansion, quasi-harmonic over volume (10⁻⁶/K) | the fit's range | 123.96 − 121.53 | 2.43 |
| Grüneisen parameter, αBV/Cv | supercell, mesh and strain | 1.77 − 1.75 | 0.02 |
| Grüneisen parameter, αBV/Cv | the two theories | 24.34 × 0.0180, which is BV/Cv in 10⁶ K | 0.44 |
| Cp (J/(K mol of atoms)) | supercell, mesh and strain | 25.78 − 25.90 | −0.12 |
| Cp (J/(K mol of atoms)) | the expansion's bar | 2 × 24.34/97.19 × 1.38, which is Cp − Cv | 0.69 |
| Vibrational entropy (J/(K mol of atoms)) | supercell, mesh and strain | 54.39 − 54.55 | −0.16 |
| Static bulk modulus (GPa) | supercell, mesh and strain | 20.23 − 20.22 | 0.01 |
| Bulk modulus, quasi-harmonic over volume (GPa) | the fit's range | 15.73 − 15.92 | −0.19 |

A value's bar is the root of the sum of the squares of its changes, and at least one in the last place that is printed.

### The polymorph's values

| At 300 K | Value | Error bar | The bar covers |
| --- | --- | --- | --- |
| Volume expansion, first order (10⁻⁶/K) | 97.2 | ±24.3 | supercell, mesh and strain; the two theories |
| Volume expansion, quasi-harmonic over volume (10⁻⁶/K) | 121.5 | ±24.5 | the two theories; the fit's range |
| Grüneisen parameter, αBV/Cv | 1.75 | ±0.44 | supercell, mesh and strain; the two theories |
| Cp (J/(K mol of atoms)) | 25.90 | ±0.70 | supercell, mesh and strain; the expansion's bar |
| Vibrational entropy (J/(K mol of atoms)) | 54.55 | ±0.16 | supercell, mesh and strain |
| Static bulk modulus (GPa) | 20.2 | ±0.1 | supercell, mesh and strain |
| Bulk modulus, quasi-harmonic over volume (GPa) | 15.9 | ±0.2 | the fit's range |
| Cp (J/(g K)) | 0.253 | ±0.007 | supercell, mesh and strain; the expansion's bar |
| Debye temperature of the hot limit, from the mean square frequency (K) | 169 | not calculated | nothing |

The linear expansion of S754 at 300 K, to first order and in 10⁻⁶/K, is:

| Run | Along a | Along b | Along c | Least principal value | Middle | Greatest |
| --- | --- | --- | --- | --- | --- | --- |
| Main | 31.3 | 58.5 | 14.1 | 6.9 | 26.7 | 63.5 |
| Repeated with other settings | 36.2 | 53.7 | 14.2 | 7.3 | 35.3 | 55.0 |

As a test, six supercells were drawn from the harmonic phonons' own distribution of displacements, with zero-point motion. This is the rms force that the harmonic constants miss in them, as a share of the whole, at the first of 100, 300 and 600 K where it passes 40%. A large share need not shift an element's mean frequency much.

| T (K) | All atoms of S754 | Mn | Br | Sr | Cs | Hg | Pb |
| --- | --- | --- | --- | --- | --- | --- | --- |
| 300 | 52% | 42% | 52% | 31% | 67% | 54% | 43% |

No bar covers anharmonicity beyond the quasi-harmonic level or the functional's error. For these phonons DFT's structure of S754 was relaxed afresh in the learned potential, which changed it by −2.4% in volume and up to 1.49 Å in an atom's place. The phonons are those of the result, which can differ from the search's structure too. In the learned potential S754 doesn't keep DFT's structure (Cm). Relaxed and then shaken, it falls by a further 8.0 meV per atom to a distorted one (P1), and its phonons are those of that structure. With the force constants interpolated between the supercell's own wave vectors, S754 has imaginary modes down to 0.24i THz, which are left out of any sum that meets them. At q = (3/4, 0, −1/4) in the conventional cell's reciprocal axes, interpolation gives 0.24i THz, and a supercell that holds that wave vector gives 0.34 THz. So that mode is an artefact of the interpolation. The potential has no spins, so magnetic order, its heat capacity and its coupling to the lattice are left out. In S754 52% of the rms force at 300 K isn't harmonic, so its values at that temperature and above are rough. No separate long-range electric term is added to the phonons, so the splitting of longitudinal from transverse optical modes is missing at Γ and rough near it. Values above room temperature assume that the phase survives.

The route over volume fits a parabola to the phonons' free energy and entropy. On the same volumes, other polynomials give:

| T (K) | Fit | Volume expansion (10⁻⁶/K) | Bulk modulus (GPa) |
| --- | --- | --- | --- |
| 300 | Parabola, as above | 121.5 | 15.9 |
| 300 | Cubic | 133.8 | 14.8 |
| 300 | Quartic | 142.0 | 14.1 |

So these quasi-harmonic values hang on the fit's order, which no bar covers. The higher orders also follow the noise more, so they don't replace the parabola's.

## Thermal conductivity of the lattice of polymorph S754

The phonons here are calculated in the learned interatomic potential that was used for the structure search.

Phonons carry heat in two ways. Each mode travels as a particle until it is scattered, which gives κ = Σ c·v·v·τ/V from its heat capacity c, group velocity v and lifetime τ. Where branches lie closer together than their widths, heat also passes between them like a wave. That second part, the coherence, comes from the terms of the Green–Kubo formula that join two different branches at one wave vector, each weighted by a Lorentzian of their difference in frequency with the sum of their widths. It is negligible in simple crystals, but its share grows with temperature, and it can dominate in large or soft cells. Both need the modes' widths, and so the cubic part of the energy.

### Polymorph S754

The structure (40 atoms in the primitive cell) is at rest in the potential, and its harmonic constants come from a supercell of 200 atoms.

#### How anharmonic it is

Six supercells were drawn at each temperature from the harmonic phonons' own distribution of displacements, with zero-point motion and without modes under 0.3 THz. The measure is the rms of the force that the harmonic constants miss, over the rms of the whole force. Perturbation theory is taken here to be rough where that passes 0.4.

| T (K) | All atoms | Mn | Br | Sr | Cs | Hg | Pb |
| --- | --- | --- | --- | --- | --- | --- | --- |
| 100 | 0.271 | 0.260 | 0.262 | 0.217 | 0.399 | 0.275 | 0.228 |
| 300 | 0.524 | 0.422 | 0.520 | 0.315 | 0.672 | 0.538 | 0.435 |
| 600 | 0.731 | 0.602 | 0.716 | 0.441 | 0.835 | 0.793 | 0.538 |

#### Third-order force constants

Each atom of the primitive cell was moved by ±0.03 Å along each axis, together with each atom within 6.85 Å of it, in a supercell of 160 atoms. That took 56,880 supercells. From the force F on a third atom, Φ = −[F(+,+) − F(+,−) − F(−,+) + F(−,−)]/(4h²), where h is the step. The constants were kept for the 29,986 ordered sets of three atoms, the first in the primitive cell, that all lie within that range of one another. They should not depend on the order of the three, and averaging over the orders changed them by 2.13%. They should also sum to zero over any one atom, since moving the whole crystal costs nothing. The cut-off breaks that rule slightly, and restoring it changed them by 1.78%.

#### Widths

A mode decays into two others, or merges with one, at a rate given by the golden rule, and its width is that rate over 2π. The sum runs over a mesh of 125 wave vectors, of which 63 are distinct, with tetrahedra for the conservation of energy. Natural isotopes add a width that doesn't depend on temperature. Widths here are full widths in THz, and a lifetime is τ = 1/(2π × width). These are the optical modes at Γ. The rule fails for a mode that is wider than its frequency, and overstates the isotopes' width in a flat branch. No separate long-range electric term is added to the phonons, so the splitting of longitudinal from transverse optical modes is missing at Γ and rough near it.

| Mode | THz | Width at 100 K | 300 K | 600 K | From isotopes | Lifetime at 300 K (ps) |
| --- | --- | --- | --- | --- | --- | --- |
| 4 | 0.45 | 0.1726 | overdamped | overdamped | 0.0000 | overdamped |
| 5 | 0.54 | 0.1681 | 0.5113 | overdamped | 0.0000 | 0.311 |
| 6 | 0.61 | 0.2999 | overdamped | overdamped | 0.0000 | overdamped |
| 7 | 0.64 | 0.2532 | overdamped | overdamped | 0.0000 | overdamped |
| 8 | 0.69 | 0.0878 | 0.2686 | 0.5382 | 0.0000 | 0.592 |
| 9 | 0.74 | 0.1541 | 0.4677 | overdamped | 0.0000 | 0.340 |
| 10 | 0.76 | 0.2336 | 0.7062 | overdamped | 0.0000 | 0.225 |
| 11 | 0.77 | 0.1308 | 0.3976 | overdamped | 0.0000 | 0.400 |
| 12 | 0.82 | 0.1559 | 0.4735 | overdamped | 0.0000 | 0.336 |
| 13 | 0.83 | 0.0908 | 0.2770 | 0.5549 | 0.0000 | 0.574 |
| 14 | 0.86 | 0.1485 | 0.4497 | overdamped | 0.0000 | 0.354 |
| 15 | 0.90 | 0.0644 | 0.1971 | 0.3951 | 0.0000 | 0.807 |
| 16 | 0.93 | 0.1200 | 0.3649 | 0.7307 | 0.0000 | 0.436 |
| 17 | 0.95 | 0.1962 | 0.5939 | overdamped | 0.0001 | 0.268 |
| 18 | 0.98 | 0.0773 | 0.2363 | 0.4735 | 0.0001 | 0.673 |
| 19 | 1.00 | 0.1579 | 0.4784 | 0.9579 | 0.0001 | 0.333 |
| 20 | 1.01 | 0.1370 | 0.4151 | 0.8310 | 0.0000 | 0.383 |
| 21 | 1.04 | 0.0881 | 0.2685 | 0.5377 | 0.0001 | 0.593 |
| 22 | 1.06 | 0.1328 | 0.4036 | 0.8082 | 0.0001 | 0.394 |
| 23 | 1.07 | 0.0724 | 0.2230 | 0.4471 | 0.0001 | 0.714 |
| 24 | 1.10 | 0.1959 | 0.5934 | overdamped | 0.0001 | 0.268 |
| 25 | 1.12 | 0.1233 | 0.3735 | 0.7477 | 0.0001 | 0.426 |
| 26 | 1.13 | 0.0850 | 0.2601 | 0.5213 | 0.0001 | 0.612 |
| 27 | 1.18 | 0.1607 | 0.4865 | 0.9739 | 0.0001 | 0.327 |
| 28 | 1.19 | 0.1328 | 0.4020 | 0.8047 | 0.0001 | 0.396 |
| 29 | 1.21 | 0.1272 | 0.3869 | 0.7749 | 0.0001 | 0.411 |
| 30 | 1.23 | 0.1335 | 0.4062 | 0.8135 | 0.0001 | 0.392 |
| 31 | 1.24 | 0.0825 | 0.2533 | 0.5078 | 0.0001 | 0.628 |
| 32 | 1.28 | 0.1228 | 0.3729 | 0.7467 | 0.0001 | 0.427 |
| 33 | 1.30 | 0.0899 | 0.2741 | 0.5490 | 0.0001 | 0.580 |
| 34 | 1.32 | 0.3030 | 0.9114 | overdamped | 0.0001 | 0.175 |
| 35 | 1.38 | 0.1430 | 0.4326 | 0.8660 | 0.0004 | 0.368 |
| 36 | 1.40 | 0.1248 | 0.3778 | 0.7563 | 0.0001 | 0.421 |
| 37 | 1.42 | 0.1030 | 0.3134 | 0.6278 | 0.0002 | 0.507 |
| 38 | 1.43 | 0.1075 | 0.3262 | 0.6533 | 0.0002 | 0.488 |
| 39 | 1.44 | 0.1417 | 0.4282 | 0.8569 | 0.0002 | 0.372 |
| 40 | 1.48 | 0.1345 | 0.4072 | 0.8151 | 0.0002 | 0.391 |
| 41 | 1.49 | 0.1184 | 0.3614 | 0.7240 | 0.0002 | 0.440 |
| 42 | 1.52 | 0.1211 | 0.3668 | 0.7343 | 0.0003 | 0.434 |
| 43 | 1.53 | 0.1257 | 0.3802 | 0.7611 | 0.0002 | 0.418 |
| 44 | 1.56 | 0.1083 | 0.3280 | 0.6567 | 0.0003 | 0.485 |
| 45 | 1.60 | 0.1230 | 0.3718 | 0.7442 | 0.0004 | 0.428 |
| 46 | 1.61 | 0.0991 | 0.3006 | 0.6018 | 0.0002 | 0.529 |
| 47 | 1.63 | 0.1101 | 0.3333 | 0.6673 | 0.0005 | 0.477 |
| 48 | 1.67 | 0.1492 | 0.4493 | 0.8990 | 0.0003 | 0.354 |
| 49 | 1.68 | 0.1253 | 0.3781 | 0.7567 | 0.0002 | 0.421 |
| 50 | 1.70 | 0.1609 | 0.4842 | 0.9687 | 0.0006 | 0.328 |
| 51 | 1.73 | 0.1129 | 0.3403 | 0.6809 | 0.0003 | 0.467 |
| 52 | 1.74 | 0.1002 | 0.3041 | 0.6089 | 0.0003 | 0.523 |
| 53 | 1.76 | 0.1278 | 0.3857 | 0.7720 | 0.0005 | 0.412 |
| 54 | 1.76 | 0.1737 | 0.5206 | 1.0413 | 0.0007 | 0.305 |
| 55 | 1.78 | 0.1059 | 0.3198 | 0.6401 | 0.0003 | 0.497 |
| 56 | 1.81 | 0.1314 | 0.3971 | 0.7948 | 0.0004 | 0.400 |
| 57 | 1.83 | 0.1239 | 0.3745 | 0.7497 | 0.0005 | 0.424 |
| 58 | 1.84 | 0.1810 | 0.5415 | 1.0828 | 0.0006 | 0.294 |
| 59 | 1.87 | 0.1228 | 0.3698 | 0.7400 | 0.0004 | 0.430 |
| 60 | 1.89 | 0.1611 | 0.4836 | 0.9673 | 0.0004 | 0.329 |
| 61 | 1.93 | 0.1631 | 0.4902 | 0.9806 | 0.0005 | 0.324 |
| 62 | 1.95 | 0.1468 | 0.4406 | 0.8814 | 0.0006 | 0.361 |
| 63 | 1.99 | 0.1020 | 0.3100 | 0.6209 | 0.0007 | 0.512 |
| 64 | 2.02 | 0.1274 | 0.3814 | 0.7627 | 0.0005 | 0.417 |
| 65 | 2.03 | 0.1257 | 0.3787 | 0.7578 | 0.0005 | 0.420 |
| 66 | 2.08 | 0.1343 | 0.4021 | 0.8041 | 0.0006 | 0.395 |
| 67 | 2.10 | 0.0984 | 0.2967 | 0.5938 | 0.0005 | 0.536 |
| 68 | 2.10 | 0.1043 | 0.3135 | 0.6273 | 0.0005 | 0.507 |
| 69 | 2.15 | 0.1376 | 0.4137 | 0.8278 | 0.0007 | 0.384 |
| 70 | 2.17 | 0.1205 | 0.3614 | 0.7227 | 0.0004 | 0.440 |
| 71 | 2.19 | 0.1139 | 0.3439 | 0.6882 | 0.0007 | 0.462 |
| 72 | 2.21 | 0.1557 | 0.4706 | 0.9421 | 0.0003 | 0.338 |
| 73 | 2.23 | 0.1139 | 0.3488 | 0.6992 | 0.0007 | 0.455 |
| 74 | 2.27 | 0.1385 | 0.4155 | 0.8312 | 0.0008 | 0.382 |
| 75 | 2.32 | 0.1067 | 0.3197 | 0.6394 | 0.0005 | 0.497 |
| 76 | 2.35 | 0.1296 | 0.3867 | 0.7730 | 0.0009 | 0.411 |
| 77 | 2.37 | 0.1241 | 0.3759 | 0.7527 | 0.0007 | 0.423 |
| 78 | 2.42 | 0.1417 | 0.4325 | 0.8667 | 0.0005 | 0.368 |
| 79 | 2.44 | 0.1512 | 0.4623 | 0.9266 | 0.0004 | 0.344 |
| 80 | 2.45 | 0.1457 | 0.4388 | 0.8781 | 0.0006 | 0.362 |
| 81 | 2.49 | 0.1171 | 0.3518 | 0.7039 | 0.0007 | 0.451 |
| 82 | 2.56 | 0.1279 | 0.3820 | 0.7637 | 0.0010 | 0.416 |
| 83 | 2.57 | 0.1138 | 0.3413 | 0.6826 | 0.0011 | 0.465 |
| 84 | 2.60 | 0.1120 | 0.3325 | 0.6645 | 0.0014 | 0.477 |
| 85 | 2.61 | 0.1098 | 0.3297 | 0.6596 | 0.0007 | 0.482 |
| 86 | 2.65 | 0.1131 | 0.3403 | 0.6809 | 0.0023 | 0.465 |
| 87 | 2.67 | 0.1204 | 0.3644 | 0.7295 | 0.0024 | 0.434 |
| 88 | 2.69 | 0.1207 | 0.3594 | 0.7183 | 0.0037 | 0.438 |
| 89 | 2.90 | 0.1113 | 0.3405 | 0.6823 | 0.0008 | 0.466 |
| 90 | 2.98 | 0.1108 | 0.3395 | 0.6805 | 0.0015 | 0.467 |
| 91 | 3.07 | 0.1241 | 0.3714 | 0.7428 | 0.0005 | 0.428 |
| 92 | 3.24 | 0.1008 | 0.3027 | 0.6056 | 0.0024 | 0.522 |
| 93 | 3.28 | 0.1014 | 0.3045 | 0.6093 | 0.0010 | 0.521 |
| 94 | 3.36 | 0.0913 | 0.2738 | 0.5476 | 0.0015 | 0.578 |
| 95 | 3.41 | 0.0910 | 0.2742 | 0.5488 | 0.0015 | 0.577 |
| 96 | 3.47 | 0.1139 | 0.3454 | 0.6918 | 0.0011 | 0.459 |
| 97 | 3.50 | 0.2703 | 0.8080 | 1.6158 | 0.0010 | 0.197 |
| 98 | 3.66 | 0.1029 | 0.3057 | 0.6108 | 0.0004 | 0.520 |
| 99 | 3.70 | 0.0713 | 0.2154 | 0.4312 | 0.0006 | 0.737 |
| 100 | 3.77 | 0.1317 | 0.3916 | 0.7828 | 0.0006 | 0.406 |
| 101 | 3.96 | 0.0956 | 0.2842 | 0.5681 | 0.0022 | 0.556 |
| 102 | 4.07 | 0.3558 | 1.0420 | 2.0793 | 0.0004 | 0.153 |
| 103 | 4.30 | 0.1290 | 0.3790 | 0.7565 | 0.0013 | 0.419 |
| 104 | 4.37 | 0.1109 | 0.3221 | 0.6422 | 0.0021 | 0.491 |
| 105 | 4.49 | 0.1073 | 0.3116 | 0.6214 | 0.0012 | 0.509 |
| 106 | 4.52 | 0.1613 | 0.4705 | 0.9384 | 0.0015 | 0.337 |
| 107 | 4.55 | 0.0899 | 0.2635 | 0.5259 | 0.0014 | 0.601 |
| 108 | 4.64 | 0.1067 | 0.3114 | 0.6212 | 0.0018 | 0.508 |
| 109 | 4.73 | 0.1012 | 0.2924 | 0.5827 | 0.0027 | 0.539 |
| 110 | 4.87 | 0.0907 | 0.2601 | 0.5180 | 0.0021 | 0.607 |
| 111 | 4.92 | 0.1083 | 0.3108 | 0.6189 | 0.0004 | 0.511 |
| 112 | 5.01 | 0.1571 | 0.4421 | 0.8786 | 0.0017 | 0.359 |
| 113 | 5.03 | 0.1277 | 0.3665 | 0.7299 | 0.0013 | 0.433 |
| 114 | 5.14 | 0.1472 | 0.4335 | 0.8656 | 0.0028 | 0.365 |
| 115 | 5.27 | 0.0858 | 0.2423 | 0.4816 | 0.0012 | 0.654 |
| 116 | 5.42 | 0.1568 | 0.4418 | 0.8780 | 0.0020 | 0.359 |
| 117 | 5.48 | 0.1520 | 0.4415 | 0.8803 | 0.0019 | 0.359 |
| 118 | 5.54 | 0.0578 | 0.1621 | 0.3219 | 0.0024 | 0.968 |
| 119 | 5.61 | 0.1802 | 0.5196 | 1.0352 | 0.0014 | 0.305 |
| 120 | 6.33 | 0.0408 | 0.1107 | 0.2192 | 0.0000 | 1.44 |

Over the whole mesh at 300 K, with the branches numbered by frequency and the means weighted by heat capacity:

| Branch | Mean THz | Heat capacity (kJ/(m³ K)) | Mean speed (km/s) | Mean width (THz) | Particle conductivity (mW/(m K)) |
| --- | --- | --- | --- | --- | --- |
| 1 | 0.30 | 7.9 | 0.772 | overdamped | 1.3 |
| 2 | 0.37 | 9.4 | 0.554 | overdamped | 1.3 |
| 3 | 0.44 | 9.4 | 0.454 | 0.4315 | 0.5 |
| 4 | 0.50 | 9.5 | 0.367 | 0.3716 | 0.4 |
| 5 | 0.54 | 9.5 | 0.328 | 0.4734 | 0.2 |
| 6 | 0.58 | 9.5 | 0.300 | 0.4636 | 0.1 |
| 7 | 0.63 | 9.5 | 0.297 | 0.4897 | 0.1 |
| 8 | 0.67 | 9.5 | 0.271 | 0.4299 | 0.1 |
| 9 | 0.70 | 9.5 | 0.250 | 0.4538 | 0.1 |
| 10 | 0.73 | 9.5 | 0.247 | 0.4707 | 0.1 |
| 11 | 0.76 | 9.5 | 0.222 | 0.4959 | 0.1 |
| 12 | 0.79 | 9.5 | 0.245 | 0.4589 | 0.1 |
| 13 | 0.82 | 9.5 | 0.216 | 0.4346 | 0.1 |
| 14 | 0.85 | 9.5 | 0.257 | 0.4221 | 0.1 |
| 15 | 0.88 | 9.5 | 0.214 | 0.4068 | 0.1 |
| 16 | 0.91 | 9.5 | 0.243 | 0.4233 | 0.1 |
| 17 | 0.94 | 9.5 | 0.231 | 0.4142 | 0.1 |
| 18 | 0.97 | 9.5 | 0.235 | 0.4238 | 0.1 |
| 19 | 0.99 | 9.5 | 0.236 | 0.3735 | 0.1 |
| 20 | 1.02 | 9.5 | 0.221 | 0.3725 | 0.1 |
| 21 | 1.04 | 9.5 | 0.229 | 0.3952 | 0.1 |
| 22 | 1.07 | 9.5 | 0.235 | 0.3790 | 0.1 |
| 23 | 1.09 | 9.5 | 0.230 | 0.3879 | 0.1 |
| 24 | 1.12 | 9.5 | 0.276 | 0.3979 | 0.1 |
| 25 | 1.14 | 9.5 | 0.239 | 0.4075 | 0.1 |
| 26 | 1.17 | 9.5 | 0.220 | 0.3819 | 0.1 |
| 27 | 1.19 | 9.5 | 0.211 | 0.3785 | 0.1 |
| 28 | 1.22 | 9.5 | 0.223 | 0.3660 | 0.1 |
| 29 | 1.24 | 9.5 | 0.227 | 0.3649 | 0.1 |
| 30 | 1.26 | 9.5 | 0.204 | 0.3587 | 0.1 |
| 31 | 1.29 | 9.5 | 0.223 | 0.3633 | 0.1 |
| 32 | 1.31 | 9.5 | 0.203 | 0.3671 | 0.1 |
| 33 | 1.33 | 9.5 | 0.189 | 0.3590 | 0.1 |
| 34 | 1.36 | 9.5 | 0.193 | 0.3856 | 0.1 |
| 35 | 1.38 | 9.5 | 0.190 | 0.3625 | 0.1 |
| 36 | 1.40 | 9.5 | 0.205 | 0.3736 | 0.1 |
| 37 | 1.42 | 9.5 | 0.213 | 0.3598 | 0.1 |
| 38 | 1.45 | 9.5 | 0.196 | 0.3710 | 0.1 |
| 39 | 1.47 | 9.5 | 0.207 | 0.3715 | 0.1 |
| 40 | 1.50 | 9.5 | 0.204 | 0.3659 | 0.1 |
| 41 | 1.52 | 9.5 | 0.176 | 0.3693 | 0.0 |
| 42 | 1.54 | 9.5 | 0.201 | 0.3779 | 0.1 |
| 43 | 1.56 | 9.5 | 0.183 | 0.3847 | 0.1 |
| 44 | 1.58 | 9.5 | 0.169 | 0.3872 | 0.0 |
| 45 | 1.60 | 9.4 | 0.183 | 0.3783 | 0.1 |
| 46 | 1.63 | 9.4 | 0.174 | 0.3830 | 0.0 |
| 47 | 1.65 | 9.4 | 0.150 | 0.3780 | 0.0 |
| 48 | 1.67 | 9.4 | 0.155 | 0.3758 | 0.0 |
| 49 | 1.69 | 9.4 | 0.166 | 0.3816 | 0.0 |
| 50 | 1.71 | 9.4 | 0.168 | 0.3824 | 0.0 |
| 51 | 1.73 | 9.4 | 0.157 | 0.3718 | 0.0 |
| 52 | 1.75 | 9.4 | 0.176 | 0.3821 | 0.1 |
| 53 | 1.76 | 9.4 | 0.169 | 0.3845 | 0.0 |
| 54 | 1.79 | 9.4 | 0.170 | 0.3720 | 0.0 |
| 55 | 1.81 | 9.4 | 0.182 | 0.3775 | 0.1 |
| 56 | 1.83 | 9.4 | 0.155 | 0.3939 | 0.0 |
| 57 | 1.85 | 9.4 | 0.147 | 0.3979 | 0.0 |
| 58 | 1.87 | 9.4 | 0.193 | 0.3861 | 0.1 |
| 59 | 1.89 | 9.4 | 0.178 | 0.3847 | 0.1 |
| 60 | 1.92 | 9.4 | 0.176 | 0.3933 | 0.0 |
| 61 | 1.94 | 9.4 | 0.174 | 0.3896 | 0.0 |
| 62 | 1.96 | 9.4 | 0.184 | 0.3943 | 0.1 |
| 63 | 1.99 | 9.4 | 0.183 | 0.3752 | 0.1 |
| 64 | 2.01 | 9.4 | 0.203 | 0.3877 | 0.1 |
| 65 | 2.04 | 9.4 | 0.220 | 0.3905 | 0.1 |
| 66 | 2.07 | 9.4 | 0.182 | 0.3982 | 0.1 |
| 67 | 2.09 | 9.4 | 0.186 | 0.4097 | 0.0 |
| 68 | 2.12 | 9.4 | 0.219 | 0.3999 | 0.1 |
| 69 | 2.15 | 9.4 | 0.237 | 0.4034 | 0.1 |
| 70 | 2.18 | 9.4 | 0.279 | 0.4188 | 0.1 |
| 71 | 2.21 | 9.4 | 0.268 | 0.4117 | 0.1 |
| 72 | 2.24 | 9.4 | 0.308 | 0.4058 | 0.1 |
| 73 | 2.28 | 9.4 | 0.237 | 0.3932 | 0.1 |
| 74 | 2.31 | 9.4 | 0.254 | 0.4003 | 0.1 |
| 75 | 2.36 | 9.4 | 0.230 | 0.3843 | 0.1 |
| 76 | 2.39 | 9.4 | 0.211 | 0.3843 | 0.1 |
| 77 | 2.42 | 9.4 | 0.189 | 0.3620 | 0.1 |
| 78 | 2.45 | 9.4 | 0.217 | 0.3747 | 0.1 |
| 79 | 2.48 | 9.4 | 0.199 | 0.3642 | 0.1 |
| 80 | 2.52 | 9.4 | 0.223 | 0.3628 | 0.1 |
| 81 | 2.56 | 9.4 | 0.167 | 0.3458 | 0.1 |
| 82 | 2.59 | 9.4 | 0.209 | 0.3545 | 0.1 |
| 83 | 2.62 | 9.4 | 0.215 | 0.3339 | 0.1 |
| 84 | 2.66 | 9.4 | 0.197 | 0.3288 | 0.1 |
| 85 | 2.68 | 9.4 | 0.183 | 0.3298 | 0.1 |
| 86 | 2.73 | 9.4 | 0.369 | 0.3544 | 0.3 |
| 87 | 2.80 | 9.3 | 0.650 | 0.3831 | 0.7 |
| 88 | 2.87 | 9.3 | 0.865 | 0.3987 | 1.5 |
| 89 | 2.95 | 9.3 | 0.268 | 0.3669 | 0.1 |
| 90 | 3.01 | 9.3 | 0.306 | 0.3855 | 0.2 |
| 91 | 3.09 | 9.3 | 0.335 | 0.3557 | 0.2 |
| 92 | 3.20 | 9.3 | 0.340 | 0.3463 | 0.2 |
| 93 | 3.26 | 9.3 | 0.410 | 0.3320 | 0.3 |
| 94 | 3.35 | 9.3 | 0.360 | 0.4024 | 0.2 |
| 95 | 3.41 | 9.3 | 0.320 | 0.3626 | 0.2 |
| 96 | 3.46 | 9.3 | 0.274 | 0.3711 | 0.1 |
| 97 | 3.52 | 9.3 | 0.464 | 0.3483 | 0.6 |
| 98 | 3.60 | 9.2 | 0.665 | 0.3276 | 1.0 |
| 99 | 3.76 | 9.2 | 0.535 | 0.3707 | 0.5 |
| 100 | 3.86 | 9.2 | 0.628 | 0.4028 | 0.7 |
| 101 | 3.95 | 9.2 | 0.462 | 0.4077 | 0.3 |
| 102 | 4.06 | 9.2 | 0.476 | 0.4591 | 0.3 |
| 103 | 4.16 | 9.2 | 0.514 | 0.4465 | 0.4 |
| 104 | 4.26 | 9.1 | 0.661 | 0.3856 | 0.7 |
| 105 | 4.34 | 9.1 | 0.490 | 0.3981 | 0.4 |
| 106 | 4.44 | 9.1 | 0.539 | 0.4001 | 0.4 |
| 107 | 4.53 | 9.1 | 0.457 | 0.3746 | 0.4 |
| 108 | 4.63 | 9.1 | 0.528 | 0.3726 | 0.5 |
| 109 | 4.74 | 9.1 | 0.356 | 0.3216 | 0.3 |
| 110 | 4.86 | 9.0 | 0.489 | 0.3683 | 0.4 |
| 111 | 4.99 | 9.0 | 0.456 | 0.3311 | 0.4 |
| 112 | 5.08 | 9.0 | 0.394 | 0.3520 | 0.3 |
| 113 | 5.17 | 9.0 | 0.437 | 0.3612 | 0.3 |
| 114 | 5.23 | 9.0 | 0.401 | 0.3717 | 0.3 |
| 115 | 5.33 | 8.9 | 0.435 | 0.3514 | 0.3 |
| 116 | 5.46 | 8.9 | 0.548 | 0.3741 | 0.5 |
| 117 | 5.57 | 8.9 | 0.508 | 0.3484 | 0.4 |
| 118 | 5.64 | 8.9 | 0.384 | 0.3143 | 0.2 |
| 119 | 5.89 | 8.8 | 0.915 | 0.4133 | 1.3 |
| 120 | 6.38 | 8.7 | 0.154 | 0.1499 | 0.1 |

The heat capacity comes to 1.12 MJ/(m³ K), and the last column to 0.0246 W/(m K). The mean mode moves at 0.29 km/s. Weighted by the particle conductivity, the median speed is 0.68 km/s, the median lifetime 0.44 ps and the median mean free path 0.30 nm.

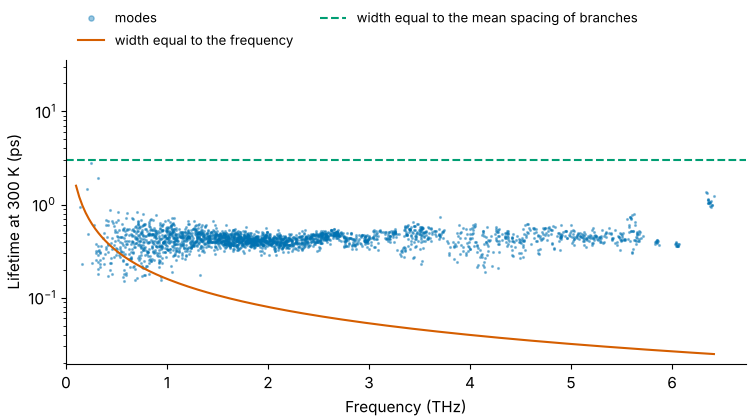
The lifetimes at 300 K of 2,500 modes of S754, picked at random from the mesh's distinct wave vectors. Modes below the dashed line overlap their neighbours, as do some above it where branches crowd. Below the solid line a mode would hardly oscillate, and 64 of those drawn lie there.

#### The conductivity

Conductivities are in W/(m K). x, y and z are the Cartesian axes in which the conventional cell's unit vectors are a = (−1.000, −0.001, 0.001), b = (0.001, 1.000, 0.004), c = (0.452, −0.003, −0.892).

| T (K) | xx | yy | zz | yz | xz | xy | Mean as particles | Mean between branches | Mean in total | Width ÷ frequency, capped at 100%, mean by heat capacity |
| --- | --- | --- | --- | --- | --- | --- | --- | --- | --- | --- |
| 50 | 0.260 | 0.293 | 0.211 | 0.005 | −0.008 | −0.006 | 0.081 | 0.173 | 0.255 | 5.2% |
| 100 | 0.298 | 0.336 | 0.252 | 0.005 | −0.008 | −0.004 | 0.061 | 0.234 | 0.295 | 9.3% |
| 150 | 0.300 | 0.329 | 0.259 | 0.005 | −0.008 | −0.003 | 0.045 | 0.250 | 0.296 | 13.4% |
| 200 | 0.295 | 0.314 | 0.258 | 0.005 | −0.006 | −0.002 | 0.036 | 0.253 | 0.289 | 17.5% |
| 300 | 0.281 | 0.288 | 0.251 | 0.004 | −0.004 | −0.002 | 0.025 | 0.249 | 0.273 | 25.2% |
| 400 | 0.267 | 0.267 | 0.241 | 0.004 | −0.003 | −0.001 | 0.019 | 0.240 | 0.258 | 32.2% |
| 500 | 0.254 | 0.251 | 0.232 | 0.003 | −0.002 | −0.001 | 0.015 | 0.230 | 0.246 | 38.7% |
| 600 | 0.242 | 0.237 | 0.223 | 0.003 | −0.001 | 0.000 | 0.013 | 0.221 | 0.234 | 44.7% |
| 750 | 0.227 | 0.219 | 0.211 | 0.002 | 0.000 | 0.000 | 0.010 | 0.209 | 0.219 | 52.9% |
| 900 | 0.213 | 0.205 | 0.200 | 0.002 | 0.000 | 0.000 | 0.008 | 0.197 | 0.206 | 60.3% |

At 300 K the principal values are 0.250, 0.281 and 0.289, and the terms between branches give 91% of the mean. From 300 to 600 K the mean goes as T to the power −0.22, where particles with a classical heat capacity would give −1. The value at 50 K hangs on few modes, and is the least sure.

With the heat capacity C, the mean conductivity gives the diffusivity κ/C, which sets how fast a change of temperature spreads, and the effusivity √(κC), which sets how much heat a surface takes up.

| T (K) | κ (W/(m K)) | C (MJ/(m³ K)) | Diffusivity (mm²/s) | Effusivity (W √s/(m² K)) |
| --- | --- | --- | --- | --- |
| 100 | 0.295 | 1.00 | 0.294 | 540 |
| 300 | 0.273 | 1.12 | 0.244 | 550 |
| 600 | 0.234 | 1.13 | 0.206 | 520 |

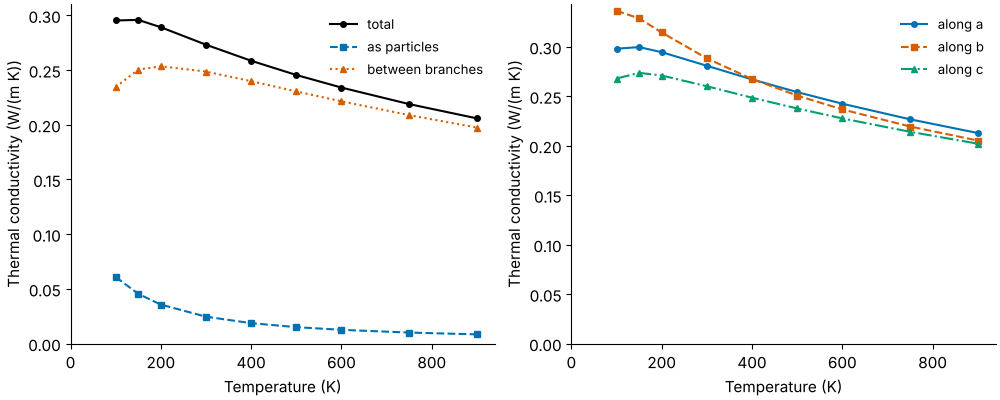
The lattice's thermal conductivity of S754, from the first run (on a mesh, with Lorentzian lines), as the mean over directions with its two parts (left), and in total along the conventional cell's axes (right).

#### Which phonons carry it

| Frequency (THz) | Particle conductivity at 300 K (mW/(m K)) |
| --- | --- |
| 0.00 to 0.32 | 2.0 |
| 0.32 to 0.64 | 1.9 |
| 0.64 to 0.96 | 1.0 |
| 0.96 to 1.28 | 1.2 |
| 1.28 to 1.60 | 0.9 |
| 1.60 to 1.92 | 0.7 |
| 1.92 to 2.25 | 0.9 |
| 2.25 to 2.57 | 0.7 |
| 2.57 to 2.89 | 2.3 |
| 2.89 to 3.21 | 1.3 |
| 3.21 to 3.53 | 1.0 |
| 3.53 to 3.85 | 2.2 |
| 3.85 to 4.17 | 1.5 |
| 4.17 to 4.49 | 1.6 |
| 4.49 to 4.81 | 1.1 |
| 4.81 to 5.13 | 1.1 |
| 5.13 to 5.45 | 1.0 |
| 5.45 to 5.77 | 0.9 |
| 5.77 to 6.09 | 1.2 |
| 6.09 to 6.41 | 0.1 |

| Mean free path up to (nm) | Share of the particle conductivity |
| --- | --- |
| 0.060 | 1.7% |
| 0.12 | 13.2% |
| 0.24 | 39.6% |
| 0.48 | 69.2% |
| 0.96 | 89.3% |
| 1.9 | 96.8% |

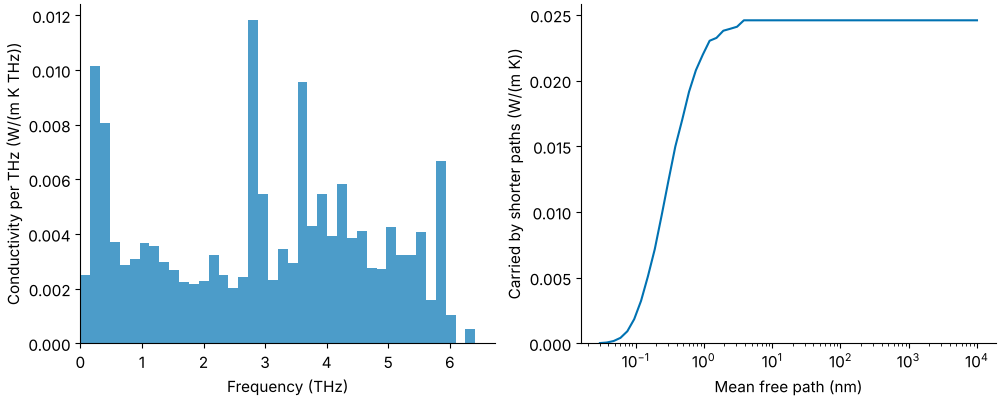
Which phonons of S754 carry the particle part of the conductivity at 300 K, by frequency (left) and accumulated over mean free path (right). Half of it comes from under 3.0 THz, and half from paths shorter than 0.30 nm.

Walls a distance L apart add a rate of about v/L to each mode. This is the mean conductivity with them, taking the terms between branches as unchanged, beside that of an isotopically pure crystal.

| T (K) | Large crystal | L = 10 nm | L = 30 nm | L = 100 nm | L = 1,000 nm | No isotopes |
| --- | --- | --- | --- | --- | --- | --- |
| 100 | 0.295 | 0.288 | 0.293 | 0.294 | 0.295 | 0.296 |
| 300 | 0.273 | 0.272 | 0.273 | 0.273 | 0.273 | 0.273 |
| 600 | 0.234 | 0.234 | 0.234 | 0.234 | 0.234 | 0.234 |

#### Convergence

At 300 K, as means over directions in W/(m K):

| Run | Wave vectors | Range of the constants (Å) | As particles | Between branches | Total |
| --- | --- | --- | --- | --- | --- |
| Main | 125 | 6.85 | 0.025 | 0.249 | 0.273 |
| Coarser mesh | 48 | 6.85 | 0.022 | 0.249 | 0.271 |
| Coarser mesh and shorter range | 48 | 5.62 | 0.022 | 0.249 | 0.272 |

The runs' differences give an error bar on the mean at 300 K. Where the finer mesh gives more, what a mesh misses is taken to go as its spacing.

| Source | Arithmetic | Change (W/(m K)) |
| --- | --- | --- |
| Mesh, carried on to an endless one | (0.273 − 0.271)/(∛(125/48) − 1) | 0.005 |
| Range of the constants | 0.272 − 0.271 | 0.001 |

The root of the sum of their squares is 0.005 W/(m K).

A finite mesh misses the longest sound waves, and relaxation times treat collisions that keep the crystal momentum as if they resisted the flow. Both tend to make the value too low, and leaving out four-phonon scattering and defects makes it too high.

### The polymorph's values

At 300 K the mean is 0.273 ± 0.005 W/(m K). That bar is the mean's alone, and covers the mesh and the range of the third-order constants, but those constants weren't tested against DFT for S754. It doesn't cover the harmonic supercell's size, four-phonon scattering, the shift of frequencies with temperature or defects, which may matter more.

At 300 K S754 conducts 0.281, 0.288 and 0.260 W/(m K) along its conventional axes a, b and c. Half of its particle part comes from mean free paths under 0.30 nm, and grains of 30 nm would bring the mean down to 0.273 W/(m K).

In S754 the modes' widths at 300 K average 25% of their frequencies, counting none as over 100%, and modes wider than their frequency hold 2.6% of the heat capacity. The theory takes the widths to be small, so the value is far rougher than its bar. For these phonons DFT's structure of S754 was relaxed afresh in the learned potential, which changed it by −2.4% in volume and up to 1.49 Å in an atom's place. The phonons are those of the result, which can differ from the search's structure too. In the learned potential S754 doesn't keep DFT's structure (Cm). Relaxed and then shaken, it falls by a further 8.0 meV per atom to a distorted one (P1), and its phonons are those of that structure. With the force constants interpolated between the supercell's own wave vectors, S754 has imaginary modes down to 0.24i THz, which are left out of any sum that meets them. At q = (3/4, 0, −1/4) in the conventional cell's reciprocal axes, interpolation gives 0.24i THz, and a supercell that holds that wave vector gives 0.34 THz. So that mode is an artefact of the interpolation. The potential has no spins, so magnetic order, its heat capacity and its coupling to the lattice are left out. In S754 52% of the rms force at 300 K isn't harmonic, so its values at that temperature and above are rough. No separate long-range electric term is added to the phonons, so the splitting of longitudinal from transverse optical modes is missing at Γ and rough near it. The values are for a perfect crystal, and assume that the phase survives at each temperature.

The terms between branches here have Lorentzian lines, which overstate the pairs of modes that lie far apart in frequency. A rough test took the modes as damped oscillators instead, with 16 wave vectors, a small supercell and the widths found before. At 300 K it lowers the mean conductivity of S754 by 10%, or 11% in the worst direction. So the values with Lorentzians are probably too high by about that much, which their bars don't cover.

These values are the first run's, whose Lorentzian lines overstate the terms between branches. Those of the later run, with no mesh and with damped oscillators, replace them.

Further known sources of error: the Lorentzian lines, which overstate the terms between branches.

## Inelastic neutron scattering of polymorph S754

The phonons here are calculated in the learned interatomic potential that was used for the structure search.

A neutron that creates a phonon loses that phonon's energy, so the scattering at each momentum transfer Q maps the spectrum. For one mode of angular frequency ω and eigenvector e, the strength is |Σ b·exp(−Q·U·Q/2)·(Q·e)/√m|²·(n + 1)·ħ/(2ω). Σ runs over the primitive cell's N atoms, b is the natural element's coherent scattering length in pymatgen's table, U the atom's mean square displacement, m its mass and n the mode's occupation. The dynamical matrix is taken at Q with the atoms' positions in its phases, so e already holds the phase factor through which the atoms interfere. S(Q, E) is the sum of the strengths in an energy bin, averaged over the directions of Q, and divided by N and by the bin's width. Modes under 0.1 THz are left out.

### Polymorph S754

The phonons are the learned potential's, from a supercell of 200 atoms. In each of 40 shells of Q, 0.25 1/Å thick, 100 vectors were drawn at random. The table gives S(Q, E) in thousandths of fm² per meV and atom, averaged over ranges of Q in 1/Å. Empty rows are skipped. Below the optical modes the scattering comes from few of the vectors, and is the least sure. Warming fills the low modes, but its thermal factor also weakens every one-phonon line, so the warm spectrum can lie under the cold one at high energies.

| Energy (meV) | 20 K, Q 0 to 2 | 20 K, Q 2 to 4 | 20 K, Q 4 to 6 | 20 K, Q 6 to 8 | 20 K, Q 8 to 10 | 300 K, Q 2 to 10 |
| --- | --- | --- | --- | --- | --- | --- |
| 0.0 to 0.7 | 3.6 | 33.1 | 97.0 | 249.9 | 350.7 | 402.0 |
| 0.7 to 1.4 | 20.9 | 153.6 | 351.6 | 582.4 | 953.7 | 1051.9 |
| 1.4 to 2.1 | 25.8 | 233.9 | 573.8 | 1025.2 | 1332.6 | 1280.4 |
| 2.1 to 2.8 | 24.4 | 221.6 | 500.4 | 886.1 | 1242.1 | 1004.0 |
| 2.8 to 3.4 | 24.0 | 204.4 | 483.4 | 824.2 | 1169.1 | 867.2 |
| 3.4 to 4.1 | 23.0 | 185.0 | 443.4 | 799.6 | 1055.7 | 773.6 |
| 4.1 to 4.8 | 22.2 | 162.2 | 409.3 | 702.3 | 1039.7 | 654.1 |
| 4.8 to 5.5 | 19.7 | 145.8 | 363.9 | 637.8 | 896.1 | 505.4 |
| 5.5 to 6.2 | 18.0 | 129.0 | 325.4 | 541.5 | 795.1 | 388.0 |
| 6.2 to 6.9 | 18.5 | 128.1 | 325.4 | 552.0 | 784.8 | 355.3 |
| 6.9 to 7.6 | 17.4 | 121.2 | 304.2 | 525.6 | 733.9 | 317.6 |
| 7.6 to 8.3 | 14.3 | 98.3 | 255.7 | 442.3 | 627.6 | 248.3 |
| 8.3 to 9.0 | 11.3 | 75.7 | 199.8 | 341.6 | 494.6 | 191.0 |
| 9.0 to 9.7 | 8.2 | 57.1 | 150.6 | 255.5 | 377.8 | 140.5 |
| 9.7 to 10.3 | 8.3 | 55.6 | 142.4 | 250.7 | 350.4 | 134.3 |
| 10.3 to 11.0 | 8.2 | 54.6 | 141.6 | 250.6 | 362.6 | 135.0 |
| 11.0 to 11.7 | 5.1 | 31.3 | 80.1 | 145.4 | 207.1 | 76.2 |
| 11.7 to 12.4 | 3.8 | 23.5 | 59.0 | 99.1 | 137.2 | 55.7 |
| 12.4 to 13.1 | 2.9 | 16.4 | 46.1 | 72.6 | 106.7 | 38.5 |
| 13.1 to 13.8 | 3.5 | 18.9 | 50.2 | 87.8 | 128.2 | 44.4 |
| 13.8 to 14.5 | 4.4 | 24.1 | 59.1 | 113.3 | 170.0 | 57.8 |
| 14.5 to 15.2 | 2.1 | 13.8 | 32.8 | 57.0 | 84.6 | 27.6 |
| 15.2 to 15.9 | 1.8 | 10.4 | 26.8 | 45.3 | 69.7 | 22.4 |
| 15.9 to 16.6 | 2.2 | 12.7 | 29.8 | 54.7 | 77.7 | 24.7 |
| 16.6 to 17.2 | 2.0 | 11.7 | 29.9 | 57.9 | 76.3 | 24.5 |
| 17.2 to 17.9 | 2.0 | 10.2 | 26.9 | 46.2 | 72.2 | 21.0 |
| 17.9 to 18.6 | 1.9 | 10.7 | 27.3 | 49.9 | 75.7 | 22.3 |
| 18.6 to 19.3 | 1.8 | 11.0 | 28.7 | 48.6 | 68.8 | 22.4 |
| 19.3 to 20.0 | 1.5 | 9.1 | 22.7 | 39.8 | 59.0 | 16.8 |
| 20.0 to 20.7 | 1.3 | 8.1 | 20.6 | 35.6 | 51.4 | 15.1 |
| 20.7 to 21.4 | 2.0 | 11.3 | 29.6 | 50.9 | 72.5 | 21.5 |
| 21.4 to 22.1 | 1.6 | 10.6 | 26.5 | 48.7 | 68.0 | 19.9 |
| 22.1 to 22.8 | 1.1 | 7.3 | 18.9 | 35.6 | 50.4 | 14.2 |
| 22.8 to 23.5 | 1.4 | 9.0 | 24.1 | 41.4 | 59.8 | 17.7 |
| 23.5 to 24.1 | 0.3 | 2.7 | 6.4 | 10.8 | 16.7 | 4.9 |
| 24.1 to 24.8 | 0.1 | 1.1 | 2.8 | 5.4 | 8.2 | 2.3 |
| 24.8 to 25.5 | 0.1 | 1.3 | 3.7 | 5.4 | 8.7 | 2.6 |
| 25.5 to 26.2 | 0.0 | 0.1 | 0.1 | 0.1 | 0.4 | 0.1 |
| 26.2 to 26.9 | 1.2 | 5.4 | 12.1 | 28.9 | 39.8 | 10.1 |

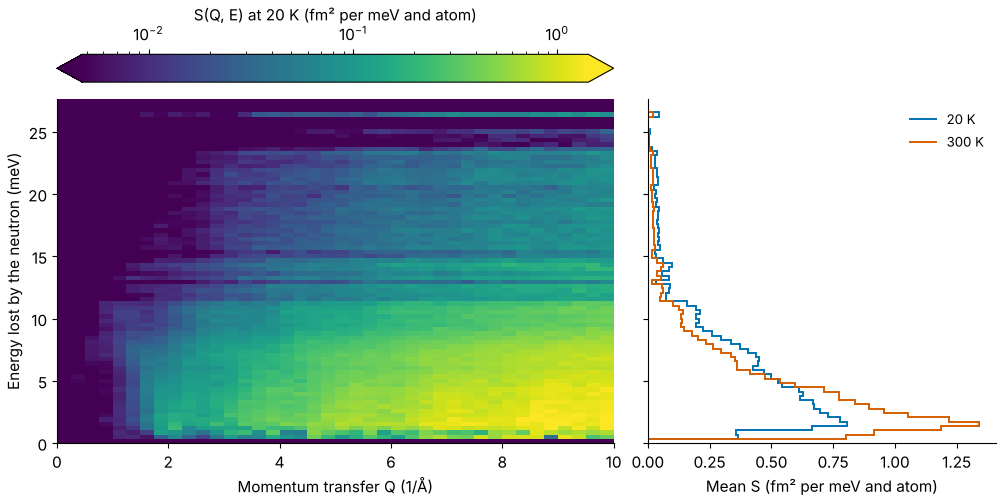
The coherent one-phonon scattering by a powder of S754 at 20 K (left, on a logarithmic scale), and its mean over Q from 2 to 10 1/Å at two temperatures (right). The speckle comes from sampling 100 vectors in each shell of Q.

These are the peaks of the mean spectrum at 20 K. A peak is a bin, 0.34 meV wide, that stands over three combined standard errors above the dip between it and any higher one. The search starts after the first bin that lies wholly above 0.1 THz, and at most the ten highest are listed.

| Energy (meV) | THz | S (fm² per meV and atom) | Standard error of S over ten batches of directions |
| --- | --- | --- | --- |
| 1.6 | 0.38 | 0.8066 | ±0.0283 |
| 10.5 | 2.54 | 0.2100 | ±0.0040 |
| 12.6 | 3.04 | 0.0898 | ±0.0017 |
| 13.3 | 3.21 | 0.0845 | ±0.0022 |
| 14.3 | 3.46 | 0.0969 | ±0.0018 |
| 15.7 | 3.80 | 0.0490 | ±0.0012 |
| 18.8 | 4.55 | 0.0447 | ±0.0010 |
| 21.2 | 5.13 | 0.0417 | ±0.0009 |
| 23.3 | 5.63 | 0.0390 | ±0.0015 |
| 26.4 | 6.38 | 0.0432 | ±0.0015 |

### Limits

As a test, six supercells were drawn from the harmonic phonons' own distribution of displacements, with zero-point motion. This is the rms force that the harmonic constants miss in them, as a share of the whole, at the first of 100, 300 and 600 K where it passes 40%. A large share need not shift an element's mean frequency much.

| T (K) | All atoms of S754 | Mn | Br | Sr | Cs | Hg | Pb |
| --- | --- | --- | --- | --- | --- | --- | --- |
| 300 | 52% | 42% | 52% | 31% | 67% | 54% | 43% |

The bars cover the sampling alone. Incoherent scattering, absorption, scattering by several phonons and the modes' widths are left out, as is which Q and E an instrument can reach. For these phonons DFT's structure of S754 was relaxed afresh in the learned potential, which changed it by −2.4% in volume and up to 1.49 Å in an atom's place. The phonons are those of the result, which can differ from the search's structure too. In the learned potential S754 doesn't keep DFT's structure (Cm). Relaxed and then shaken, it falls by a further 8.0 meV per atom to a distorted one (P1), and its phonons are those of that structure. With the force constants interpolated between the supercell's own wave vectors, S754 has imaginary modes down to 0.24i THz, which are left out of any sum that meets them. At q = (3/4, 0, −1/4) in the conventional cell's reciprocal axes, interpolation gives 0.24i THz, and a supercell that holds that wave vector gives 0.34 THz. So that mode is an artefact of the interpolation. In S754 52% of the rms force at 300 K isn't harmonic, so its values at that temperature and above are rough. No separate long-range electric term is added to the phonons, so the splitting of longitudinal from transverse optical modes is missing at Γ and rough near it. Neutrons are strongly absorbed by natural Hg, and that absorption is left out. The potential has no spins, and magnetic scattering is left out.

## Local structure and the atoms' vibrations of polymorph S754

The phonons here are calculated in the learned interatomic potential that was used for the structure search.

Total scattering and X-ray absorption fine structure see distances between atoms, blurred by vibration. Neighbours tend to move together, so the blur is less than their separate motions would give. For two atoms joined by the unit vector d, the mean square relative displacement is σ² = d·U₁·d + d·U₂·d − 2⟨(d·u₁)(d·u₂)⟩, where U is an atom's own mean square displacement and the last term is summed over all the phonons with their phases.

### Polymorph S754

The phonons are the learned potential's, from a supercell of 200 atoms and a mesh of 8×6×8 wave vectors. Distances are those of its static structure, with no thermal expansion.

#### Near contacts

Each row is a set of contacts that symmetry makes equal, in the first shell of its two elements. Two elements are listed if their shortest distance is within 1.25 times the larger of their nearest-neighbour distances. A shell ends at the widest gap in their distances that begins within 1.35 times the shortest. σ² is in Å². The last column is the share of the two atoms' separate motion at 300 K that their moving together removes.

| Pair | Length (Å) | In the primitive cell | σ² at 20 K | σ² at 100 K | σ² at 200 K | σ² at 300 K | σ² at 450 K | σ² at 600 K | Correlation |
| --- | --- | --- | --- | --- | --- | --- | --- | --- | --- |
| Mn–Br | 2.635 | 1 | 0.0033 | 0.0047 | 0.0077 | 0.0111 | 0.0163 | 0.0215 | 71% |
| Mn–Br | 2.644 | 1 | 0.0033 | 0.0046 | 0.0076 | 0.0109 | 0.0160 | 0.0211 | 69% |
| Mn–Br | 2.662 | 1 | 0.0033 | 0.0044 | 0.0072 | 0.0104 | 0.0152 | 0.0201 | 70% |
| Mn–Br | 2.666 | 1 | 0.0033 | 0.0046 | 0.0074 | 0.0107 | 0.0156 | 0.0207 | 70% |
| Mn–Br | 2.669 | 1 | 0.0036 | 0.0051 | 0.0085 | 0.0123 | 0.0181 | 0.0239 | 67% |
| Mn–Br | 2.685 | 1 | 0.0041 | 0.0063 | 0.0110 | 0.0160 | 0.0236 | 0.0313 | 66% |
| Mn–Br | 2.688 | 1 | 0.0035 | 0.0049 | 0.0080 | 0.0116 | 0.0170 | 0.0225 | 68% |
| Mn–Br | 2.694 | 1 | 0.0037 | 0.0054 | 0.0092 | 0.0132 | 0.0195 | 0.0259 | 63% |
| Mn–Br | 2.748 | 1 | 0.0041 | 0.0064 | 0.0112 | 0.0162 | 0.0240 | 0.0319 | 62% |
| Mn–Br | 2.768 | 1 | 0.0044 | 0.0072 | 0.0127 | 0.0185 | 0.0275 | 0.0365 | 58% |
| Mn–Br | 2.787 | 1 | 0.0051 | 0.0097 | 0.0176 | 0.0258 | 0.0384 | 0.0510 | 44% |
| Mn–Br | 2.809 | 1 | 0.0057 | 0.0112 | 0.0207 | 0.0306 | 0.0455 | 0.0605 | 38% |
| Sr–Br | 2.926 | 1 | 0.0025 | 0.0032 | 0.0050 | 0.0072 | 0.0105 | 0.0139 | 84% |
| Sr–Br | 2.952 | 1 | 0.0025 | 0.0033 | 0.0054 | 0.0077 | 0.0112 | 0.0149 | 77% |
| Sr–Br | 2.957 | 1 | 0.0027 | 0.0035 | 0.0058 | 0.0083 | 0.0122 | 0.0161 | 79% |
| Sr–Br | 2.976 | 1 | 0.0027 | 0.0037 | 0.0062 | 0.0089 | 0.0130 | 0.0172 | 79% |
| Sr–Br | 2.981 | 1 | 0.0028 | 0.0038 | 0.0064 | 0.0091 | 0.0134 | 0.0178 | 80% |
| Sr–Br | 2.985 | 1 | 0.0028 | 0.0038 | 0.0064 | 0.0091 | 0.0134 | 0.0178 | 76% |
| Sr–Br | 2.986 | 1 | 0.0028 | 0.0040 | 0.0067 | 0.0096 | 0.0142 | 0.0187 | 86% |
| Sr–Br | 2.988 | 1 | 0.0027 | 0.0038 | 0.0064 | 0.0092 | 0.0135 | 0.0179 | 71% |
| Sr–Br | 2.989 | 1 | 0.0029 | 0.0041 | 0.0069 | 0.0099 | 0.0146 | 0.0193 | 87% |
| Sr–Br | 2.999 | 1 | 0.0029 | 0.0041 | 0.0068 | 0.0098 | 0.0144 | 0.0191 | 73% |
| Sr–Br | 3.011 | 1 | 0.0029 | 0.0043 | 0.0072 | 0.0104 | 0.0153 | 0.0203 | 76% |
| Sr–Br | 3.019 | 1 | 0.0030 | 0.0043 | 0.0073 | 0.0106 | 0.0156 | 0.0206 | 72% |
| Cs–Br | 3.564 | 1 | 0.0044 | 0.0093 | 0.0174 | 0.0258 | 0.0385 | 0.0512 | 63% |
| Cs–Br | 3.569 | 1 | 0.0046 | 0.0099 | 0.0186 | 0.0276 | 0.0411 | 0.0548 | 73% |
| Cs–Br | 3.575 | 1 | 0.0044 | 0.0094 | 0.0175 | 0.0260 | 0.0387 | 0.0515 | 62% |
| Cs–Br | 3.578 | 1 | 0.0049 | 0.0108 | 0.0205 | 0.0304 | 0.0453 | 0.0603 | 68% |
| Cs–Br | 3.593 | 1 | 0.0047 | 0.0102 | 0.0192 | 0.0284 | 0.0424 | 0.0564 | 68% |
| Cs–Br | 3.620 | 1 | 0.0056 | 0.0135 | 0.0258 | 0.0383 | 0.0572 | 0.0762 | 70% |
| Cs–Br | 3.621 | 1 | 0.0053 | 0.0128 | 0.0244 | 0.0363 | 0.0542 | 0.0721 | 69% |
| Cs–Br | 3.636 | 1 | 0.0056 | 0.0136 | 0.0259 | 0.0385 | 0.0576 | 0.0767 | 67% |
| Cs–Br | 3.644 | 1 | 0.0054 | 0.0129 | 0.0246 | 0.0366 | 0.0547 | 0.0728 | 68% |
| Cs–Br | 3.649 | 1 | 0.0058 | 0.0143 | 0.0274 | 0.0408 | 0.0610 | 0.0812 | 62% |
| Cs–Br | 3.652 | 1 | 0.0051 | 0.0117 | 0.0221 | 0.0329 | 0.0491 | 0.0653 | 49% |
| Cs–Br | 3.652 | 1 | 0.0053 | 0.0130 | 0.0248 | 0.0369 | 0.0551 | 0.0734 | 52% |
| Cs–Br | 3.658 | 1 | 0.0061 | 0.0156 | 0.0300 | 0.0447 | 0.0668 | 0.0890 | 71% |
| Cs–Br | 3.666 | 1 | 0.0053 | 0.0127 | 0.0243 | 0.0360 | 0.0538 | 0.0717 | 58% |
| Cs–Br | 3.676 | 1 | 0.0062 | 0.0158 | 0.0305 | 0.0454 | 0.0678 | 0.0903 | 70% |
| Cs–Br | 3.680 | 1 | 0.0062 | 0.0161 | 0.0309 | 0.0460 | 0.0688 | 0.0917 | 58% |
| Cs–Br | 3.681 | 1 | 0.0054 | 0.0133 | 0.0254 | 0.0378 | 0.0565 | 0.0753 | 48% |
| Cs–Br | 3.683 | 1 | 0.0057 | 0.0141 | 0.0271 | 0.0403 | 0.0602 | 0.0801 | 61% |
| Cs–Br | 3.686 | 1 | 0.0062 | 0.0162 | 0.0313 | 0.0466 | 0.0697 | 0.0928 | 58% |
| Cs–Br | 3.701 | 1 | 0.0056 | 0.0140 | 0.0268 | 0.0398 | 0.0595 | 0.0792 | 50% |
| Cs–Br | 3.704 | 1 | 0.0058 | 0.0145 | 0.0278 | 0.0414 | 0.0618 | 0.0823 | 51% |
| Cs–Br | 3.706 | 1 | 0.0071 | 0.0200 | 0.0388 | 0.0578 | 0.0865 | 0.1153 | 70% |
| Cs–Br | 3.707 | 1 | 0.0063 | 0.0165 | 0.0318 | 0.0474 | 0.0709 | 0.0945 | 63% |
| Cs–Br | 3.718 | 1 | 0.0063 | 0.0174 | 0.0336 | 0.0500 | 0.0748 | 0.0997 | 57% |
| Cs–Br | 3.726 | 1 | 0.0060 | 0.0156 | 0.0301 | 0.0448 | 0.0670 | 0.0892 | 46% |
| Cs–Br | 3.728 | 1 | 0.0062 | 0.0163 | 0.0313 | 0.0466 | 0.0697 | 0.0929 | 53% |
| Cs–Br | 3.732 | 1 | 0.0062 | 0.0168 | 0.0323 | 0.0481 | 0.0720 | 0.0959 | 48% |
| Cs–Br | 3.737 | 1 | 0.0059 | 0.0152 | 0.0291 | 0.0434 | 0.0648 | 0.0863 | 42% |
| Cs–Br | 3.741 | 1 | 0.0071 | 0.0202 | 0.0392 | 0.0584 | 0.0874 | 0.1165 | 53% |
| Cs–Br | 3.742 | 1 | 0.0071 | 0.0202 | 0.0392 | 0.0584 | 0.0874 | 0.1165 | 56% |
| Cs–Br | 3.743 | 1 | 0.0078 | 0.0234 | 0.0456 | 0.0680 | 0.1018 | 0.1357 | 46% |
| Cs–Br | 3.744 | 1 | 0.0075 | 0.0221 | 0.0431 | 0.0643 | 0.0962 | 0.1281 | 45% |
| Cs–Br | 3.755 | 1 | 0.0069 | 0.0196 | 0.0380 | 0.0567 | 0.0849 | 0.1130 | 40% |
| Cs–Br | 3.761 | 1 | 0.0078 | 0.0233 | 0.0453 | 0.0676 | 0.1013 | 0.1349 | 46% |
| Cs–Br | 3.764 | 1 | 0.0063 | 0.0171 | 0.0330 | 0.0491 | 0.0735 | 0.0978 | 39% |
| Cs–Br | 3.767 | 1 | 0.0064 | 0.0177 | 0.0343 | 0.0511 | 0.0764 | 0.1017 | 36% |
| Cs–Br | 3.768 | 1 | 0.0076 | 0.0229 | 0.0445 | 0.0664 | 0.0994 | 0.1325 | 45% |
| Cs–Br | 3.774 | 1 | 0.0071 | 0.0204 | 0.0397 | 0.0591 | 0.0885 | 0.1179 | 40% |
| Cs–Br | 3.776 | 1 | 0.0080 | 0.0240 | 0.0469 | 0.0700 | 0.1047 | 0.1395 | 44% |
| Cs–Br | 3.777 | 1 | 0.0064 | 0.0178 | 0.0344 | 0.0513 | 0.0767 | 0.1022 | 33% |
| Cs–Br | 3.778 | 1 | 0.0079 | 0.0238 | 0.0463 | 0.0691 | 0.1035 | 0.1378 | 57% |
| Cs–Br | 3.781 | 1 | 0.0078 | 0.0233 | 0.0453 | 0.0676 | 0.1012 | 0.1349 | 43% |
| Cs–Br | 3.785 | 1 | 0.0073 | 0.0211 | 0.0411 | 0.0613 | 0.0917 | 0.1221 | 44% |
| Cs–Br | 3.787 | 1 | 0.0069 | 0.0193 | 0.0375 | 0.0559 | 0.0836 | 0.1113 | 44% |
| Cs–Br | 3.789 | 1 | 0.0070 | 0.0198 | 0.0384 | 0.0572 | 0.0856 | 0.1141 | 39% |
| Cs–Br | 3.808 | 1 | 0.0076 | 0.0231 | 0.0450 | 0.0671 | 0.1004 | 0.1338 | 25% |
| Cs–Br | 3.823 | 1 | 0.0075 | 0.0218 | 0.0425 | 0.0634 | 0.0949 | 0.1264 | 32% |
| Cs–Br | 3.836 | 1 | 0.0084 | 0.0264 | 0.0517 | 0.0772 | 0.1155 | 0.1539 | 41% |
| Cs–Br | 3.838 | 1 | 0.0093 | 0.0302 | 0.0592 | 0.0885 | 0.1326 | 0.1767 | 32% |
| Cs–Br | 3.839 | 1 | 0.0072 | 0.0210 | 0.0407 | 0.0607 | 0.0909 | 0.1211 | 35% |
| Cs–Br | 3.849 | 1 | 0.0080 | 0.0245 | 0.0478 | 0.0713 | 0.1068 | 0.1422 | 31% |
| Cs–Br | 3.853 | 1 | 0.0081 | 0.0254 | 0.0497 | 0.0741 | 0.1110 | 0.1479 | 30% |
| Cs–Br | 3.860 | 1 | 0.0082 | 0.0256 | 0.0501 | 0.0748 | 0.1120 | 0.1492 | 29% |
| Cs–Br | 3.860 | 1 | 0.0089 | 0.0287 | 0.0561 | 0.0839 | 0.1256 | 0.1673 | 29% |
| Cs–Br | 3.868 | 1 | 0.0099 | 0.0335 | 0.0658 | 0.0983 | 0.1473 | 0.1963 | 24% |
| Cs–Br | 3.872 | 1 | 0.0075 | 0.0220 | 0.0427 | 0.0638 | 0.0954 | 0.1271 | 32% |
| Cs–Br | 3.879 | 1 | 0.0093 | 0.0305 | 0.0598 | 0.0893 | 0.1338 | 0.1782 | 31% |
| Cs–Br | 3.881 | 1 | 0.0099 | 0.0331 | 0.0651 | 0.0973 | 0.1457 | 0.1941 | 28% |
| Cs–Br | 3.887 | 1 | 0.0088 | 0.0283 | 0.0554 | 0.0828 | 0.1240 | 0.1652 | 21% |
| Cs–Br | 3.889 | 1 | 0.0083 | 0.0259 | 0.0506 | 0.0755 | 0.1130 | 0.1506 | 31% |
| Cs–Br | 3.908 | 1 | 0.0088 | 0.0284 | 0.0557 | 0.0831 | 0.1245 | 0.1659 | 20% |
| Cs–Br | 3.933 | 1 | 0.0090 | 0.0292 | 0.0571 | 0.0854 | 0.1279 | 0.1704 | 12% |
| Cs–Br | 3.959 | 1 | 0.0095 | 0.0321 | 0.0631 | 0.0943 | 0.1412 | 0.1882 | 8% |
| Cs–Br | 4.028 | 1 | 0.0146 | 0.0567 | 0.1122 | 0.1680 | 0.2518 | 0.3357 | 8% |
| Cs–Br | 4.048 | 1 | 0.0088 | 0.0290 | 0.0568 | 0.0848 | 0.1270 | 0.1693 | 2% |
| Cs–Br | 4.099 | 1 | 0.0097 | 0.0327 | 0.0642 | 0.0959 | 0.1436 | 0.1914 | 0% |
| Cs–Br | 4.139 | 1 | 0.0132 | 0.0495 | 0.0978 | 0.1464 | 0.2194 | 0.2925 | −6% |
| Cs–Br | 4.142 | 1 | 0.0109 | 0.0384 | 0.0757 | 0.1132 | 0.1696 | 0.2260 | −3% |
| Cs–Br | 4.162 | 1 | 0.0115 | 0.0411 | 0.0811 | 0.1213 | 0.1817 | 0.2421 | 0% |
| Cs–Br | 4.206 | 1 | 0.0140 | 0.0534 | 0.1057 | 0.1582 | 0.2370 | 0.3159 | −17% |
| Cs–Br | 4.256 | 1 | 0.0228 | 0.0966 | 0.1919 | 0.2876 | 0.4311 | 0.5747 | −30% |
| Cs–Br | 4.299 | 1 | 0.0127 | 0.0471 | 0.0930 | 0.1392 | 0.2086 | 0.2781 | −16% |
| Cs–Br | 4.321 | 1 | 0.0181 | 0.0743 | 0.1474 | 0.2208 | 0.3310 | 0.4412 | −18% |
| Cs–Br | 4.350 | 1 | 0.0115 | 0.0418 | 0.0823 | 0.1232 | 0.1845 | 0.2459 | −11% |
| Cs–Br | 4.354 | 1 | 0.0185 | 0.0763 | 0.1514 | 0.2268 | 0.3400 | 0.4532 | −17% |
| Cs–Br | 4.370 | 1 | 0.0145 | 0.0560 | 0.1108 | 0.1659 | 0.2486 | 0.3314 | −21% |
| Hg–Br | 2.528 | 1 | 0.0017 | 0.0022 | 0.0035 | 0.0050 | 0.0073 | 0.0096 | 86% |
| Hg–Br | 2.547 | 1 | 0.0018 | 0.0024 | 0.0039 | 0.0056 | 0.0082 | 0.0108 | 83% |
| Hg–Br | 2.873 | 1 | 0.0034 | 0.0076 | 0.0143 | 0.0211 | 0.0315 | 0.0419 | 61% |
| Hg–Br | 2.917 | 1 | 0.0039 | 0.0097 | 0.0184 | 0.0273 | 0.0408 | 0.0543 | 47% |
| Hg–Br | 3.047 | 1 | 0.0053 | 0.0154 | 0.0298 | 0.0445 | 0.0665 | 0.0886 | 24% |
| Hg–Br | 3.054 | 1 | 0.0051 | 0.0144 | 0.0279 | 0.0415 | 0.0621 | 0.0827 | 23% |
| Pb–Br | 2.828 | 1 | 0.0021 | 0.0030 | 0.0050 | 0.0072 | 0.0107 | 0.0142 | 81% |
| Pb–Br | 2.854 | 1 | 0.0023 | 0.0035 | 0.0061 | 0.0088 | 0.0131 | 0.0173 | 79% |
| Pb–Br | 2.876 | 1 | 0.0024 | 0.0036 | 0.0062 | 0.0090 | 0.0133 | 0.0177 | 85% |
| Pb–Br | 2.903 | 1 | 0.0024 | 0.0039 | 0.0069 | 0.0101 | 0.0149 | 0.0198 | 81% |
| Pb–Br | 2.931 | 1 | 0.0027 | 0.0046 | 0.0082 | 0.0120 | 0.0179 | 0.0237 | 81% |
| Pb–Br | 2.931 | 1 | 0.0025 | 0.0043 | 0.0076 | 0.0111 | 0.0164 | 0.0218 | 80% |
| Pb–Br | 2.932 | 1 | 0.0027 | 0.0046 | 0.0081 | 0.0119 | 0.0177 | 0.0235 | 78% |
| Pb–Br | 2.937 | 1 | 0.0028 | 0.0048 | 0.0086 | 0.0126 | 0.0187 | 0.0249 | 85% |
| Pb–Br | 2.953 | 1 | 0.0028 | 0.0050 | 0.0090 | 0.0132 | 0.0196 | 0.0260 | 85% |
| Pb–Br | 2.956 | 1 | 0.0028 | 0.0050 | 0.0090 | 0.0132 | 0.0196 | 0.0261 | 79% |
| Pb–Br | 2.961 | 1 | 0.0029 | 0.0053 | 0.0095 | 0.0140 | 0.0208 | 0.0276 | 85% |
| Pb–Br | 2.971 | 1 | 0.0028 | 0.0051 | 0.0093 | 0.0136 | 0.0203 | 0.0269 | 64% |
| Pb–Br | 2.975 | 1 | 0.0028 | 0.0051 | 0.0091 | 0.0134 | 0.0199 | 0.0265 | 75% |
| Pb–Br | 2.999 | 1 | 0.0030 | 0.0057 | 0.0103 | 0.0152 | 0.0226 | 0.0300 | 82% |
| Pb–Br | 3.027 | 1 | 0.0032 | 0.0063 | 0.0116 | 0.0171 | 0.0254 | 0.0338 | 54% |
| Pb–Br | 3.042 | 1 | 0.0029 | 0.0053 | 0.0097 | 0.0142 | 0.0212 | 0.0281 | 75% |
| Pb–Br | 3.174 | 1 | 0.0031 | 0.0067 | 0.0124 | 0.0183 | 0.0272 | 0.0362 | 51% |
| Pb–Br | 3.342 | 1 | 0.0038 | 0.0097 | 0.0184 | 0.0274 | 0.0408 | 0.0544 | 32% |

Where a shell is narrow, a measurement sees its thermal σ² and the static variance of its lengths added together. By kind, and split at any gap of over 0.2 Å, these are:

| Pair | Contacts in the primitive cell | Mean length (Å) | Static variance (Å²) | Thermal σ² at 20 K (Å²) | At 300 K | Range of lengths (Å) | Range of σ² at 300 K |
| --- | --- | --- | --- | --- | --- | --- | --- |
| Mn–Br | 12 | 2.705 | 0.0031 | 0.0040 | 0.0156 | 2.635 to 2.809 | 0.0104 to 0.0306 |
| Sr–Br | 12 | 2.981 | 0.0006 | 0.0028 | 0.0091 | 2.926 to 3.019 | 0.0072 to 0.0106 |
| Cs–Br | 76 | 3.829 | 0.0404 | 0.0081 | 0.0741 | 3.564 to 4.370 | 0.0258 to 0.2876 |
| Hg–Br from 2.53 Å | 2 | 2.538 | 0.0001 | 0.0017 | 0.0053 | 2.528 to 2.547 | 0.0050 to 0.0056 |
| Hg–Br from 2.87 Å | 4 | 2.973 | 0.0063 | 0.0044 | 0.0336 | 2.873 to 3.054 | 0.0211 to 0.0445 |
| Pb–Br | 18 | 2.977 | 0.0134 | 0.0028 | 0.0135 | 2.828 to 3.342 | 0.0072 to 0.0274 |

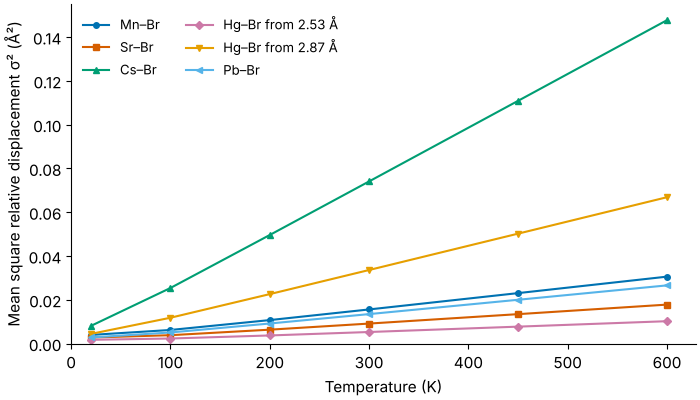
The mean σ² of each kind of near contact in S754. A stiff bond has a small value that rises slowly.

#### Pair distribution

Every pair within 13.5 Å adds a Gaussian of variance σ² at its distance. With ρᵢⱼ(r) the pairs of two elements per Å and per atom, each counted from both of its atoms, ρ the atoms per Å³ and w an element's weight, G(r) = Σ wᵢ·wⱼ·ρᵢⱼ(r)/(⟨w⟩²·r) − 4πr·ρ. Here ρ = 1/36.330. For X-rays w is taken as the atomic number, and for neutrons it is the natural element's scattering length in pymatgen's table. That length is negative for Mn, whose pairs with the other elements give negative peaks. At 300 K, in 1/Å²:

| r (Å) | X-rays | neutrons |
| --- | --- | --- |
| 1.20 | −0.42 | −0.42 |
| 1.30 | −0.45 | −0.45 |
| 1.40 | −0.48 | −0.48 |
| 1.50 | −0.52 | −0.52 |
| 1.60 | −0.55 | −0.55 |
| 1.70 | −0.59 | −0.59 |
| 1.80 | −0.62 | −0.62 |
| 1.90 | −0.66 | −0.66 |
| 2.00 | −0.69 | −0.69 |
| 2.10 | −0.73 | −0.73 |
| 2.20 | −0.76 | −0.76 |
| 2.30 | −0.79 | −0.80 |
| 2.40 | −0.75 | −0.77 |
| 2.50 | −0.46 | −0.58 |
| 2.60 | −0.36 | −0.88 |
| 2.70 | −0.29 | −0.97 |
| 2.80 | 0.30 | 0.00 |
| 2.90 | 1.05 | 1.28 |
| 3.00 | 0.92 | 1.35 |
| 3.10 | 0.01 | 0.25 |
| 3.20 | −0.57 | −0.51 |
| 3.30 | −0.64 | −0.63 |
| 3.40 | −0.39 | −0.40 |
| 3.50 | 0.05 | 0.07 |
| 3.60 | 0.55 | 0.70 |
| 3.70 | 0.93 | 1.30 |
| 3.80 | 1.05 | 1.62 |
| 3.90 | 0.88 | 1.56 |
| 4.00 | 0.53 | 1.19 |
| 4.10 | 0.15 | 0.71 |
| 4.20 | −0.14 | 0.29 |
| 4.30 | −0.31 | −0.04 |
| 4.40 | −0.36 | −0.28 |
| 4.50 | −0.31 | −0.46 |
| 4.60 | −0.20 | −0.56 |
| 4.70 | −0.08 | −0.60 |
| 4.80 | 0.03 | −0.59 |
| 4.90 | 0.10 | −0.56 |
| 5.00 | 0.10 | −0.53 |
| 5.10 | 0.02 | −0.54 |
| 5.20 | −0.11 | −0.58 |
| 5.30 | −0.23 | −0.61 |
| 5.40 | −0.32 | −0.65 |
| 5.50 | −0.31 | −0.66 |
| 5.60 | −0.21 | −0.57 |
| 5.70 | −0.10 | −0.37 |
| 5.80 | −0.04 | −0.12 |
| 5.90 | −0.07 | 0.03 |
| 6.00 | −0.12 | 0.02 |
| 6.10 | −0.05 | 0.05 |
| 6.20 | 0.19 | 0.25 |
| 6.30 | 0.49 | 0.56 |
| 6.40 | 0.73 | 0.85 |
| 6.50 | 0.83 | 1.01 |
| 6.60 | 0.77 | 1.02 |
| 6.70 | 0.58 | 0.90 |
| 6.80 | 0.33 | 0.67 |
| 6.90 | 0.05 | 0.41 |
| 7.00 | −0.20 | 0.15 |
| 7.10 | −0.41 | −0.07 |
| 7.20 | −0.55 | −0.24 |
| 7.30 | −0.65 | −0.36 |
| 7.40 | −0.71 | −0.44 |
| 7.50 | −0.71 | −0.48 |
| 7.60 | −0.66 | −0.48 |
| 7.70 | −0.54 | −0.44 |
| 7.80 | −0.35 | −0.36 |
| 7.90 | −0.15 | −0.26 |
| 8.00 | 0.00 | −0.15 |

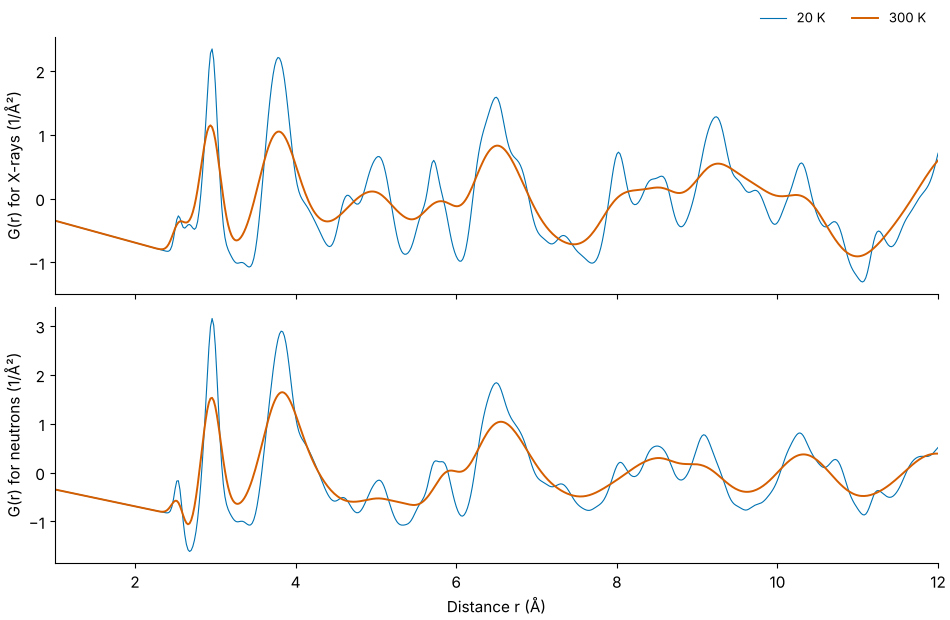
The reduced pair distribution function of S754 at 20 and 300 K, weighted for X-rays and for neutrons. The peaks' widths come from harmonic vibration alone, with no instrument's blur.

#### Kinetic energies and isotopes

An atom's kinetic energy K is half of its share of every mode's energy, and its mean force constant is its mass times its mean square angular frequency. K exceeds the classical 3kT/2 by an amount that, when hot, goes as the force constant over the mass, so among one element's sites the stiffest draws the heavy isotopes most. Modes too soft to count elsewhere are given their classical energy here. For a nominal isotope one unit heavier than the element's mean mass m, whether or not it has one, ln β = (K/kT − 3/2)/(m + 1), to first order in the mass. For the first site below at 300 K that is (40.235/25.852 − 1.5)/(54.94 + 1) = 1.01×10⁻³. Between two phases at equilibrium the difference of their 1000 ln β is the vibrational part of the fractionation, per thousand. In the heaviest elements the nucleus's size matters more.

| Element | Atoms | Nearest neighbour (Å) | K at 20 K (meV) | K at 300 K | K at 600 K | Force constant (N/m) | 1000 ln β at 300 K | At 600 K |
| --- | --- | --- | --- | --- | --- | --- | --- | --- |
| Mn | 1 | 2.666 | 12.543 | 40.235 | 78.290 | 64 | 1.01 | 0.25 |
| Mn | 1 | 2.635 | 12.762 | 40.319 | 78.333 | 68 | 1.07 | 0.27 |
| Br | 1 | 2.931 | 6.947 | 39.304 | 77.820 | 34 | 0.25 | 0.06 |
| Br | 1 | 2.669 | 7.564 | 39.383 | 77.860 | 39 | 0.29 | 0.07 |
| Br | 1 | 2.644 | 8.316 | 39.480 | 77.909 | 45 | 0.34 | 0.08 |
| Br | 1 | 2.787 | 7.407 | 39.295 | 77.815 | 33 | 0.25 | 0.06 |
| Br | 1 | 2.694 | 7.463 | 39.346 | 77.841 | 36 | 0.27 | 0.07 |
| Br | 1 | 2.876 | 8.937 | 39.567 | 77.953 | 50 | 0.38 | 0.09 |
| Br | 1 | 2.903 | 7.716 | 39.423 | 77.880 | 41 | 0.31 | 0.08 |
| Br | 1 | 2.662 | 7.861 | 39.461 | 77.900 | 44 | 0.33 | 0.08 |
| Br | 1 | 2.666 | 7.786 | 39.429 | 77.883 | 42 | 0.31 | 0.08 |
| Br | 1 | 2.768 | 7.879 | 39.416 | 77.877 | 41 | 0.31 | 0.08 |
| Br | 1 | 2.926 | 8.368 | 39.549 | 77.944 | 49 | 0.37 | 0.09 |
| Br | 1 | 2.937 | 7.611 | 39.371 | 77.854 | 38 | 0.28 | 0.07 |
| Br | 1 | 2.931 | 7.312 | 39.372 | 77.855 | 38 | 0.28 | 0.07 |
| Br | 1 | 2.828 | 7.601 | 39.454 | 77.896 | 43 | 0.32 | 0.08 |
| Br | 1 | 2.635 | 8.003 | 39.413 | 77.875 | 40 | 0.30 | 0.08 |
| Br | 1 | 2.873 | 7.523 | 39.392 | 77.865 | 39 | 0.29 | 0.07 |
| Br | 1 | 2.547 | 8.368 | 39.588 | 77.964 | 52 | 0.39 | 0.10 |
| Br | 1 | 2.981 | 7.311 | 39.343 | 77.840 | 36 | 0.27 | 0.07 |
| Br | 1 | 2.932 | 7.234 | 39.336 | 77.836 | 36 | 0.27 | 0.07 |
| Br | 1 | 2.528 | 8.301 | 39.601 | 77.971 | 53 | 0.39 | 0.10 |
| Br | 1 | 2.688 | 8.223 | 39.466 | 77.902 | 44 | 0.33 | 0.08 |
| Br | 1 | 2.685 | 7.774 | 39.369 | 77.853 | 38 | 0.28 | 0.07 |
| Br | 1 | 2.748 | 7.920 | 39.419 | 77.878 | 41 | 0.31 | 0.08 |
| Br | 1 | 2.953 | 7.087 | 39.298 | 77.817 | 33 | 0.25 | 0.06 |
| Sr | 1 | 2.952 | 11.504 | 40.060 | 78.201 | 90 | 0.56 | 0.14 |
| Sr | 1 | 2.926 | 11.595 | 40.083 | 78.213 | 91 | 0.57 | 0.14 |
| Cs | 1 | 3.681 | 4.769 | 38.962 | 77.648 | 19 | 0.05 | 0.01 |
| Cs | 1 | 3.575 | 4.824 | 38.970 | 77.652 | 20 | 0.06 | 0.01 |
| Cs | 1 | 3.666 | 4.509 | 38.940 | 77.637 | 17 | 0.05 | 0.01 |
| Cs | 1 | 3.569 | 5.172 | 39.009 | 77.671 | 24 | 0.07 | 0.02 |
| Cs | 1 | 3.620 | 4.508 | 38.945 | 77.639 | 18 | 0.05 | 0.01 |
| Cs | 1 | 3.621 | 4.692 | 38.960 | 77.647 | 19 | 0.05 | 0.01 |
| Cs | 1 | 3.593 | 4.900 | 38.980 | 77.657 | 21 | 0.06 | 0.01 |
| Cs | 1 | 3.564 | 4.714 | 38.962 | 77.648 | 19 | 0.05 | 0.01 |
| Hg | 1 | 2.528 | 6.616 | 39.357 | 77.848 | 93 | 0.11 | 0.03 |
| Pb | 1 | 2.854 | 6.688 | 39.229 | 77.782 | 74 | 0.08 | 0.02 |
| Pb | 1 | 2.903 | 6.605 | 39.206 | 77.771 | 71 | 0.08 | 0.02 |
| Pb | 1 | 2.828 | 6.794 | 39.240 | 77.788 | 76 | 0.09 | 0.02 |

### Limits

As a test, six supercells were drawn from the harmonic phonons' own distribution of displacements, with zero-point motion. This is the rms force that the harmonic constants miss in them, as a share of the whole, at the first of 100, 300 and 600 K where it passes 40%. A large share need not shift an element's mean frequency much.

| T (K) | All atoms of S754 | Mn | Br | Sr | Cs | Hg | Pb |
| --- | --- | --- | --- | --- | --- | --- | --- |
| 300 | 52% | 42% | 52% | 31% | 67% | 54% | 43% |

The motion is harmonic, so the peaks are symmetric. These values have no error bar of their own. For these phonons DFT's structure of S754 was relaxed afresh in the learned potential, which changed it by −2.4% in volume and up to 1.49 Å in an atom's place. The phonons are those of the result, which can differ from the search's structure too. In the learned potential S754 doesn't keep DFT's structure (Cm). Relaxed and then shaken, it falls by a further 8.0 meV per atom to a distorted one (P1), and its phonons are those of that structure. With the force constants interpolated between the supercell's own wave vectors, S754 has imaginary modes down to 0.24i THz, which are left out of any sum that meets them. At q = (3/4, 0, −1/4) in the conventional cell's reciprocal axes, interpolation gives 0.24i THz, and a supercell that holds that wave vector gives 0.34 THz. So that mode is an artefact of the interpolation. The potential has no spins, so magnetic order, its heat capacity and its coupling to the lattice are left out. In S754 52% of the rms force at 300 K isn't harmonic, so its values at that temperature and above are rough. No separate long-range electric term is added to the phonons, so the splitting of longitudinal from transverse optical modes is missing at Γ and rough near it. The Cs–Br shell has no clear end, as the next distance after 4.370 Å is 4.541 Å. Neutrons are strongly absorbed by natural Hg, and that absorption is left out.
